# Simulated properties of NaTi3Al3Br4Cl18, polymorph F1 (part 6 of 6)

The nominal charges in NaTi3Al3Br4Cl18 are Na +1, Ti +4, Al +3, Br -1 and Cl -1. A structure search gave the polymorphs and their orderings their names. “The learned potential” is the interatomic potential of that search. PET-MAD and PET-OMat are open learned potentials, and are named wherever they're used. These logs supplement a report on the compound, whose other calculations supply the inputs that aren't derived here.

F1-1070, an ordering of polymorph F1, as relaxed in r²SCAN+rVV10 with no U, in fractional coordinates:
P1; a 9.287, b 12.999, c 14.580, α 95.6, β 94.0, γ 92.3
Na 0.602 0.866 0.016
Na 0.594 0.367 0.006
Ti 0.123 0.464 0.504
Ti 0.627 0.242 0.632
Ti 0.532 0.771 0.298
Ti 0.114 0.973 0.502
Ti 0.636 0.742 0.636
Ti 0.518 0.256 0.283
Al 0.932 0.789 0.100
Al 0.008 0.420 0.882
Al 0.354 0.087 0.892
Al 0.923 0.306 0.103
Al 0.004 0.920 0.883
Al 0.359 0.589 0.901
Br 0.030 0.529 0.371
Br 0.695 0.144 0.502
Br 0.415 0.845 0.175
Br 0.729 0.171 0.760
Br 0.703 0.644 0.505
Br 0.659 0.390 0.363
Br 0.387 0.739 0.635
Br 0.052 0.565 0.632
Cl 0.786 0.445 0.885
Cl 0.416 0.493 0.787
Cl 0.041 0.305 0.505
Cl 0.395 0.249 0.889
Cl 0.099 0.860 0.011
Cl 0.428 0.540 0.031
Cl 0.662 0.891 0.383
Cl 0.784 0.698 0.004
Cl 0.669 0.652 0.244
Cl 0.393 0.235 0.634
Cl 0.357 0.470 0.508
Cl 0.060 0.710 0.189
Cl 0.706 0.401 0.631
Cl 0.362 0.706 0.372
Cl 0.055 0.063 0.627
Cl 0.077 0.331 0.770
Cl 0.825 0.920 0.156
Cl 0.107 0.080 0.895
Cl 0.782 0.945 0.891
Cl 0.020 0.037 0.381
Cl 0.406 0.992 0.776
Cl 0.037 0.813 0.500
Cl 0.400 0.751 0.897
Cl 0.098 0.359 0.011
Cl 0.421 0.311 0.155
Cl 0.431 0.038 0.021
Cl 0.781 0.202 0.015
Cl 0.652 0.128 0.244
Cl 0.348 0.978 0.499
Cl 0.040 0.242 0.209
Cl 0.725 0.675 0.757
Cl 0.717 0.901 0.636
Cl 0.346 0.207 0.364
Cl 0.068 0.829 0.769
Cl 0.813 0.442 0.140
Cl 0.110 0.581 0.898
Na has 6 Br/Cl at 2.74–3.02 Å; Ti has 4 Br/Cl at 2.16–2.35 Å; Al has 4 Cl at 2.07–2.30 Å.
By those neighbours, no two Na share an anion; no two Ti share an anion; the Al polyhedra share corners with one another and form isolated groups. All the bonds between cations and anions together form isolated groups and sheets.

A calculation below may use another cell or other axes, or relax the structure again.

## Band edges against the vacuum of NaTi₃Al₃Br₄Cl₁₈, polymorph F1

### Set-up

The slabs are cut from F1-1070, the ordering of polymorph F1 that stands for the most weight at 300 K, 47%. The slabs are those of the surface energies, with the same indices.

A crystal's levels have no zero of their own, so a slab ties them to the vacuum. A thin slab's own levels are moved by its faces and by confinement, so the crystal's edges are carried into it instead, by the potential at the cores of the atoms in its middle. The ionisation energy runs from the valence top to the vacuum, and the electron affinity from the conduction bottom. Both depend on the face, through its dipole.

### The crystal

In r²SCAN+rVV10 on a 3×2×2 mesh, VASP printed the potential at each atom's core, and the levels at the k-points of the two edges:

```
 average (electrostatic) potential at core
       1 -52.7321       2 -52.6811       3 -82.7652       4 -83.2076       5 -82.8082
       6 -82.7236       7 -83.2411       8 -82.8236       9-152.7710      10-152.2316
      11-152.7593      12-152.6219      13-153.9205      14-152.6975      15-153.0079
      16-152.6223      17-153.0666      18-152.7259      19-152.7707      20-152.2668
      21-152.7510      22-153.0203      23-152.8021      24-152.3528      25-152.6026
      26-153.9117      27-152.8361      28-152.8051      29-152.2019      30-152.8152
      31-152.6441      32-153.9105      33-153.1448      34-152.7009      35-152.6010
      36-153.0311      37-152.8221      38-152.2151      39-152.7695      40-152.7601
      41-153.0000      42-152.4046      43-152.5550      44-153.9068      45-109.5709
      46-109.5534      47-109.9464      48-109.7371      49-109.5618      50-109.9143
      51 -69.1739      52 -69.2036      53 -69.5680      54 -69.1702      55 -69.2238
      56 -69.4081      57 -69.1583      58 -69.1751

 k-point     5 :       0.0000    0.0000    0.5000
  band No.  band energies     occupation 
    204      -1.0366      2.00000
    205      -1.0060      2.00000
    206      -0.9385      2.00000
    207       2.0589      0.00000
    208       2.0862      0.00000
    209       2.1171      0.00000

 k-point     2 :       0.3333    0.0000    0.0000
  band No.  band energies     occupation 
    204      -1.0311      2.00000
    205      -1.0046      2.00000
    206      -0.9470      2.00000
    207       2.0567      0.00000
    208       2.0928      0.00000
    209       2.1233      0.00000
```

The highest filled level is −0.939 eV and the lowest empty one 2.057, on the crystal's own zero. The band structure of this state, which has more k-points and is given with its DFT results, found its top 0.000 eV above the mesh's, so at −0.939 eV, and a gap of 2.994.

### The (001) face

The slab has 58 atoms in 1 repeat of the crystal, and as cut is 14.6 Å thick. No thicker one was run in DFT.

This is VASP's electrostatic energy of an electron, averaged over planes, on the slab's own zero. Each pair is a height above the slab's middle in Å and the energy in eV.

```
−14.23 3.591; −13.73 3.591; −13.23 3.591; −12.73 3.591; −12.23 3.591; −11.73 3.592; −11.23 3.592; −10.73 3.593; −10.23 3.593; −9.73 3.592; −9.23 3.586; −8.73 3.548; −8.23 3.347; −7.73 2.328; −7.23 0.842; −6.73 1.190; −6.23 1.021; −5.73 −4.703; −5.23 −8.103; −4.73 −1.615; −4.23 −0.820; −3.73 −7.341; −3.23 −6.199; −2.73 0.469; −2.23 0.539; −1.73 −4.336; −1.23 −3.728; −0.73 −0.193; −0.23 −5.634; 0.27 −11.973; 0.77 −4.055; 1.27 −1.167; 1.77 −6.597; 2.27 −6.240; 2.77 −1.150; 3.27 −1.367; 3.77 −4.004; 4.27 −4.569; 4.77 −2.109; 5.27 −1.396; 5.77 −2.780; 6.27 −1.159; 6.77 −1.817; 7.27 −2.518; 7.77 0.413; 8.27 2.576; 8.77 2.970; 9.27 3.041; 9.77 3.054; 10.27 3.057; 10.77 3.058; 11.27 3.059; 11.77 3.059; 12.27 3.059; 12.77 3.060; 13.27 3.060; 13.77 3.060; 14.27 3.060
```

The vacuum level, read 1.5 Å from the cell's edge, is 3.591 eV below the slab and 3.060 above it. It changes by 0.001 eV over the next 0.7 Å inward.

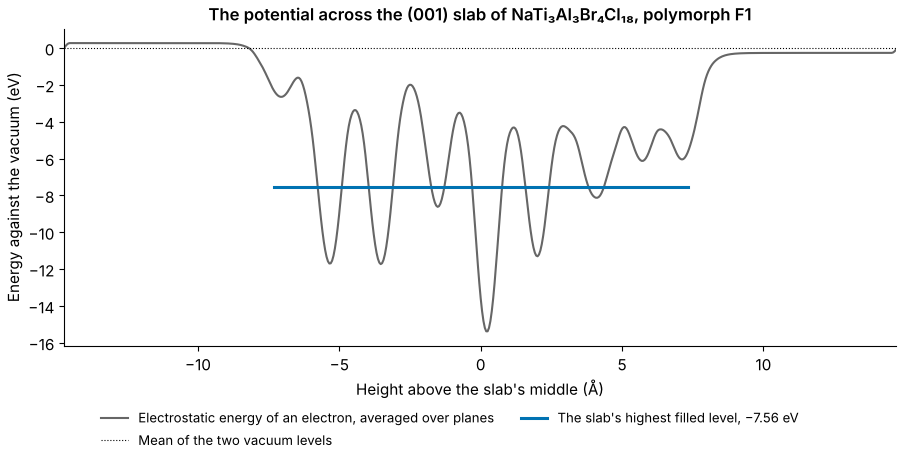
The potential across the (001) slab in r²SCAN+rVV10, with the slab's own highest filled level. The step at the cell's edge is the dipole correction.

VASP printed the potential at each atom's core, and the levels at the k-points of the slab's highest filled one and its lowest empty one:

```
 average (electrostatic) potential at core
       1 -56.2241       2 -56.2576       3 -86.6439       4 -86.6804       5 -86.2554
       6 -86.2775       7 -86.3291       8 -86.2692       9-156.0710      10-156.0743
      11-156.0868      12-156.0476      13-156.0384      14-156.0888      15-156.0359
      16-156.0193      17-156.0263      18-156.0300      19-155.7952      20-155.7434
      21-155.5940      22-155.6323      23-156.2256      24-156.0627      25-156.2729
      26-157.3473      27-156.0934      28-157.3498      29-156.1450      30-157.4480
      31-157.4067      32-156.1046      33-156.2053      34-156.2123      35-156.1154
      36-156.8099      37-156.1851      38-155.8102      39-155.7570      40-156.7579
      41-156.7323      42-156.6965      43-156.7398      44-156.7045      45-113.0254
      46-112.8771      47-112.8587      48-112.8403      49-113.6305      50-113.6687
      51 -72.4482      52 -72.4369      53 -72.4296      54 -72.4723      55 -72.4327
      56 -72.4611      57 -73.2575      58 -73.0892

 k-point     4 :       0.5000    0.5000    0.0000
  band No.  band energies     occupation 
    204      -4.3596      2.00000
    205      -4.3232      2.00000
    206      -4.2344      2.00000
    207      -1.6209      0.00000
    208      -1.5934      0.00000
    209      -1.5826      0.00000

 k-point     1 :       0.0000    0.0000    0.0000
  band No.  band energies     occupation 
    204      -4.3636      2.00000
    205      -4.3064      2.00000
    206      -4.2440      2.00000
    207      -1.6282      0.00000
    208      -1.6221      0.00000
    209      -1.5847      0.00000
```

The potential at each atom's core, in eV, is compared with that at the same site of the crystal. The atoms marked as inner give the shift between the two zeros, and the others show how far the face's influence reaches.

| Atom | Height (Å) | In the slab | In the crystal | Shift | Inner |
| --- | --- | --- | --- | --- | --- |
| Br 51 | −7.26 | −72.448 | −69.174 | −3.274 |  |
| Cl 9 | −7.06 | −156.071 | −152.805 | −3.266 |  |
| Br 52 | −5.48 | −72.437 | −69.204 | −3.233 |  |
| Br 53 | −5.44 | −72.430 | −69.224 | −3.206 |  |
| Cl 10 | −5.37 | −156.074 | −152.822 | −3.252 |  |
| Cl 13 | −5.36 | −156.038 | −152.771 | −3.268 |  |
| Ti 46 | −5.34 | −112.877 | −109.571 | −3.306 |  |
| Cl 11 | −5.33 | −156.087 | −152.815 | −3.272 |  |
| Ti 45 | −5.31 | −113.025 | −109.737 | −3.288 |  |
| Cl 12 | −5.25 | −156.048 | −152.759 | −3.288 |  |
| Cl 15 | −3.57 | −156.036 | −152.751 | −3.285 |  |
| Ti 47 | −3.56 | −112.859 | −109.553 | −3.305 |  |
| Cl 17 | −3.52 | −156.026 | −152.760 | −3.266 |  |
| Cl 14 | −3.51 | −156.089 | −152.802 | −3.287 |  |
| Ti 48 | −3.51 | −112.840 | −109.562 | −3.278 |  |
| Br 55 | −3.51 | −72.433 | −69.158 | −3.274 |  |
| Br 54 | −3.50 | −72.472 | −69.175 | −3.297 |  |
| Cl 16 | −3.49 | −156.019 | −152.726 | −3.293 |  |
| Cl 18 | −1.73 | −156.030 | −152.769 | −3.261 | yes |
| Br 56 | −1.69 | −72.461 | −69.170 | −3.291 | yes |
| Cl 19 | −1.56 | −155.795 | −152.405 | −3.391 | yes |
| Cl 20 | −1.55 | −155.743 | −152.353 | −3.391 | yes |
| Cl 21 | −1.46 | −155.594 | −152.202 | −3.392 | yes |
| Cl 22 | −1.30 | −155.632 | −152.232 | −3.401 | yes |
| Al 3 | 0.08 | −86.644 | −83.208 | −3.436 | yes |
| Al 4 | 0.09 | −86.680 | −83.241 | −3.439 | yes |
| Cl 23 | 0.11 | −156.226 | −152.771 | −3.455 | yes |
| Cl 24 | 0.18 | −156.063 | −152.622 | −3.441 | yes |
| Cl 25 | 0.21 | −156.273 | −152.836 | −3.437 | yes |
| Al 5 | 0.21 | −86.255 | −82.808 | −3.447 | yes |
| Cl 26 | 0.26 | −157.347 | −153.912 | −3.436 | yes |
| Cl 27 | 0.29 | −156.093 | −152.644 | −3.449 | yes |
| Cl 28 | 0.31 | −157.350 | −153.907 | −3.443 | yes |
| Al 6 | 0.34 | −86.278 | −82.824 | −3.454 | yes |
| Cl 29 | 1.84 | −156.145 | −152.622 | −3.523 | yes |
| Na 1 | 1.86 | −56.224 | −52.681 | −3.543 | yes |
| Cl 30 | 1.94 | −157.448 | −153.921 | −3.528 | yes |
| Cl 31 | 1.95 | −157.407 | −153.911 | −3.496 | yes |
| Cl 32 | 1.99 | −156.105 | −152.601 | −3.504 | yes |
| Na 2 | 2.00 | −56.258 | −52.732 | −3.525 | yes |
| Cl 33 | 2.08 | −156.205 | −152.701 | −3.504 | yes |
| Cl 34 | 2.23 | −156.212 | −152.697 | −3.515 | yes |
| Al 7 | 3.22 | −86.329 | −82.765 | −3.564 |  |
| Al 8 | 3.28 | −86.269 | −82.724 | −3.546 |  |
| Cl 35 | 3.94 | −156.115 | −152.555 | −3.560 |  |
| Cl 36 | 3.95 | −156.810 | −153.145 | −3.665 |  |
| Cl 37 | 4.05 | −156.185 | −152.603 | −3.583 |  |
| Br 57 | 4.22 | −73.257 | −69.568 | −3.689 |  |
| Cl 38 | 4.50 | −155.810 | −152.267 | −3.543 |  |
| Cl 39 | 4.69 | −155.757 | −152.215 | −3.542 |  |
| Cl 41 | 5.58 | −156.732 | −153.031 | −3.701 |  |
| Cl 40 | 5.61 | −156.758 | −153.067 | −3.691 |  |
| Ti 49 | 5.88 | −113.630 | −109.914 | −3.716 |  |
| Ti 50 | 6.15 | −113.669 | −109.946 | −3.722 |  |
| Cl 42 | 6.82 | −156.696 | −153.000 | −3.696 |  |
| Br 58 | 7.24 | −73.089 | −69.408 | −3.681 |  |
| Cl 43 | 7.27 | −156.740 | −153.020 | −3.720 |  |
| Cl 44 | 7.35 | −156.704 | −153.008 | −3.697 |  |

The 24 inner atoms' mean shift is −3.446 eV, with a scatter of 0.028 about a slope that, if it went on, would drop 0.34 eV from the middle to a side.

No band edges are taken from this face, since its two sides differ, and its middle holds a field of about 0.05 V/Å, in a slab 15 Å thick. Its own highest filled level lies 7.83 and 7.29 eV under the vacuum below and above.

### The (010) face

The slab has 58 atoms in 1 repeat of the crystal, and as cut is 14.3 Å thick. No thicker one was run in DFT.

This is VASP's electrostatic energy of an electron, averaged over planes, on the slab's own zero. Each pair is a height above the slab's middle in Å and the energy in eV.

```
−14.06 2.728; −13.56 2.728; −13.06 2.728; −12.56 2.728; −12.06 2.728; −11.56 2.728; −11.06 2.727; −10.56 2.727; −10.06 2.726; −9.56 2.722; −9.06 2.702; −8.56 2.593; −8.06 1.975; −7.56 0.222; −7.06 −1.366; −6.56 −3.861; −6.06 −5.527; −5.56 −3.714; −5.06 −4.481; −4.56 −4.895; −4.06 −4.007; −3.56 −3.973; −3.06 −5.146; −2.56 −3.533; −2.06 −3.384; −1.56 −3.193; −1.06 −2.298; −0.56 −2.005; −0.06 −3.904; 0.44 −6.424; 0.94 −5.046; 1.44 −4.701; 1.94 −3.792; 2.44 −3.287; 2.94 −4.608; 3.44 −4.879; 3.94 −2.949; 4.44 −2.160; 4.94 −1.485; 5.44 0.848; 5.94 2.629; 6.44 2.919; 6.94 2.118; 7.44 2.423; 7.94 3.279; 8.44 3.445; 8.94 3.473; 9.44 3.478; 9.94 3.479; 10.44 3.480; 10.94 3.480; 11.44 3.480; 11.94 3.481; 12.44 3.481; 12.94 3.481; 13.44 3.481; 13.94 3.481
```

The vacuum level, read 1.5 Å from the cell's edge, is 2.728 eV below the slab and 3.481 above it. It changes by 0.000 eV over the next 0.7 Å inward.

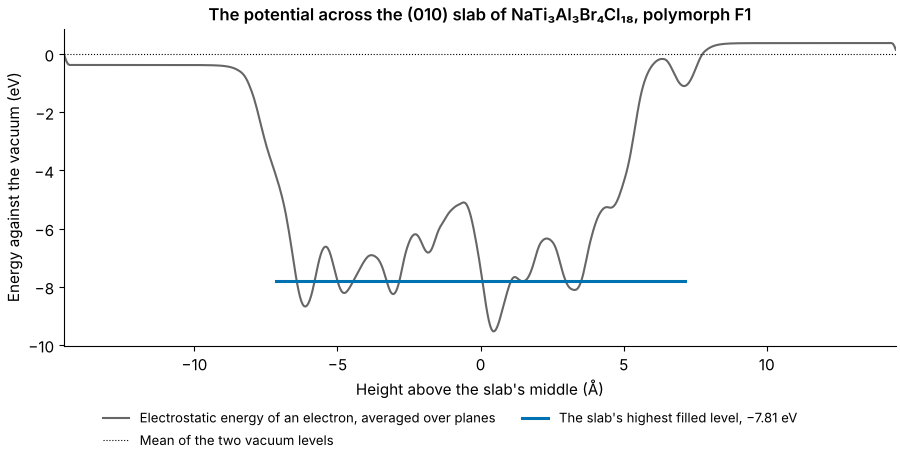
The potential across the (010) slab in r²SCAN+rVV10, with the slab's own highest filled level. The step at the cell's edge is the dipole correction.

VASP printed the potential at each atom's core, and the levels at the k-points of the slab's highest filled one and its lowest empty one:

```
 average (electrostatic) potential at core
       1 -56.9676       2 -56.3893       3 -86.8585       4 -87.3293       5 -86.8612
       6 -86.5436       7 -86.8368       8 -86.0591       9-157.1547      10-156.8854
      11-156.7131      12-157.1462      13-156.3304      14-156.8004      15-156.4413
      16-158.0466      17-157.1581      18-156.8654      19-156.6902      20-156.9345
      21-156.7996      22-156.2944      23-156.7863      24-156.8326      25-156.7741
      26-157.9741      27-156.9514      28-156.4982      29-156.8668      30-156.5653
      31-156.0379      32-156.5259      33-156.4838      34-156.9780      35-156.0486
      36-157.6151      37-156.5624      38-156.3122      39-156.4322      40-156.4687
      41-155.6491      42-156.0969      43-157.3364      44-155.4573      45-113.7151
      46-114.0800      47-113.7289      48-113.4015      49-113.7832      50-113.3103
      51 -73.3120      52 -73.2773      53 -73.7295      54 -73.0734      55 -73.0417
      56 -73.2248      57 -72.8748      58 -72.8606

 k-point     1 :       0.0000    0.0000    0.0000
  band No.  band energies     occupation 
    204      -4.8615      2.00000
    205      -4.7720      2.00000
    206      -4.7056      2.00000
    207      -2.0417      0.00000
    208      -2.0326      0.00000
    209      -1.7558      0.00000
```

The potential at each atom's core, in eV, is compared with that at the same site of the crystal. The atoms marked as inner give the shift between the two zeros, and the others show how far the face's influence reaches.

| Atom | Height (Å) | In the slab | In the crystal | Shift | Inner |
| --- | --- | --- | --- | --- | --- |
| Br 51 | −7.36 | −73.312 | −69.224 | −4.088 |  |
| Cl 9 | −7.27 | −157.155 | −153.067 | −4.088 |  |
| Cl 10 | −6.64 | −156.885 | −152.769 | −4.116 |  |
| Cl 12 | −6.36 | −157.146 | −153.020 | −4.126 |  |
| Cl 11 | −6.19 | −156.713 | −152.622 | −4.091 |  |
| Br 52 | −6.13 | −73.277 | −69.158 | −4.119 |  |
| Ti 45 | −5.98 | −113.715 | −109.562 | −4.153 |  |
| Cl 13 | −5.95 | −156.330 | −152.267 | −4.064 |  |
| Ti 46 | −5.65 | −114.080 | −109.946 | −4.134 |  |
| Al 3 | −5.01 | −86.859 | −82.765 | −4.093 |  |
| Cl 14 | −4.96 | −156.800 | −152.815 | −3.985 |  |
| Br 53 | −4.77 | −73.730 | −69.568 | −4.162 |  |
| Cl 15 | −4.73 | −156.441 | −152.405 | −4.037 |  |
| Cl 16 | −4.56 | −158.047 | −153.921 | −4.126 |  |
| Cl 17 | −4.07 | −157.158 | −153.008 | −4.150 |  |
| Cl 18 | −3.93 | −156.865 | −152.760 | −4.105 |  |
| Na 1 | −3.82 | −56.968 | −52.732 | −4.235 |  |
| Al 4 | −3.60 | −87.329 | −83.241 | −4.088 |  |
| Cl 20 | −3.28 | −156.935 | −152.836 | −4.098 |  |
| Cl 19 | −3.10 | −156.690 | −152.603 | −4.088 |  |
| Ti 47 | −2.91 | −113.729 | −109.737 | −3.992 |  |
| Cl 21 | −2.89 | −156.800 | −152.822 | −3.977 |  |
| Cl 22 | −2.71 | −156.294 | −152.202 | −4.093 |  |
| Cl 23 | −2.07 | −156.786 | −152.805 | −3.981 | yes |
| Cl 24 | −2.06 | −156.833 | −152.701 | −4.132 | yes |
| Cl 25 | −1.74 | −156.774 | −152.802 | −3.972 | yes |
| Cl 26 | −1.52 | −157.974 | −153.912 | −4.062 | yes |
| Al 5 | −1.42 | −86.861 | −82.808 | −4.053 | yes |
| Cl 27 | −0.89 | −156.951 | −153.031 | −3.920 | yes |
| Br 54 | −0.69 | −73.073 | −69.204 | −3.870 | yes |
| Br 55 | −0.34 | −73.042 | −69.170 | −3.872 | yes |
| Cl 28 | 0.05 | −156.498 | −152.601 | −3.897 | yes |
| Cl 29 | 0.13 | −156.867 | −153.000 | −3.867 | yes |
| Cl 30 | 0.49 | −156.565 | −152.726 | −3.839 | yes |
| Cl 31 | 0.57 | −156.038 | −152.215 | −3.823 | yes |
| Ti 48 | 0.57 | −113.401 | −109.553 | −3.848 | yes |
| Cl 32 | 0.67 | −156.526 | −152.622 | −3.904 | yes |
| Ti 49 | 0.76 | −113.783 | −109.914 | −3.869 | yes |
| Cl 33 | 1.39 | −156.484 | −152.759 | −3.725 | yes |
| Al 6 | 1.40 | −86.544 | −82.724 | −3.820 | yes |
| Cl 34 | 1.46 | −156.978 | −153.145 | −3.833 | yes |
| Cl 35 | 1.72 | −156.049 | −152.353 | −3.696 | yes |
| Cl 36 | 2.08 | −157.615 | −153.911 | −3.705 | yes |
| Na 2 | 2.19 | −56.389 | −52.681 | −3.708 | yes |
| Br 56 | 2.49 | −73.225 | −69.408 | −3.817 | yes |
| Cl 37 | 2.62 | −156.562 | −152.751 | −3.811 |  |
| Al 7 | 2.92 | −86.837 | −83.208 | −3.629 |  |
| Cl 38 | 3.14 | −156.312 | −152.555 | −3.757 |  |
| Cl 39 | 3.24 | −156.432 | −152.771 | −3.661 |  |
| Ti 50 | 3.44 | −113.310 | −109.571 | −3.739 |  |
| Cl 40 | 3.52 | −156.469 | −152.771 | −3.698 |  |
| Cl 41 | 3.78 | −155.649 | −152.232 | −3.418 |  |
| Br 57 | 4.17 | −72.875 | −69.174 | −3.701 |  |
| Cl 42 | 4.36 | −156.097 | −152.697 | −3.399 |  |
| Br 58 | 4.81 | −72.861 | −69.175 | −3.686 |  |
| Cl 43 | 4.95 | −157.336 | −153.907 | −3.430 |  |
| Al 8 | 5.08 | −86.059 | −82.824 | −3.236 |  |
| Cl 44 | 7.13 | −155.457 | −152.644 | −2.813 |  |

The 22 inner atoms' mean shift is −3.873 eV, with a scatter of 0.053 about a slope that, if it went on, would drop 0.52 eV from the middle to a side.

No band edges are taken from this face, since its two sides differ, and its middle holds a field of about 0.07 V/Å, in a slab 14 Å thick. Its own highest filled level lies 7.43 and 8.19 eV under the vacuum below and above.

### The (100) face

The slab has 58 atoms in 1 repeat of the crystal, and as cut is 10.4 Å thick. No thicker one was run in DFT.

This is VASP's electrostatic energy of an electron, averaged over planes, on the slab's own zero. Each pair is a height above the slab's middle in Å and the energy in eV.

```
−12.13 2.471; −11.63 2.471; −11.13 2.471; −10.63 2.471; −10.13 2.471; −9.63 2.472; −9.13 2.472; −8.63 2.472; −8.13 2.472; −7.63 2.472; −7.13 2.472; −6.63 2.472; −6.13 2.471; −5.63 2.463; −5.13 2.416; −4.63 2.129; −4.13 0.628; −3.63 −2.257; −3.13 −1.751; −2.63 −0.548; −2.13 −1.137; −1.63 −4.864; −1.13 −10.265; −0.63 −9.015; −0.13 −2.348; 0.37 1.077; 0.87 1.164; 1.37 −2.566; 1.87 −8.366; 2.37 −8.442; 2.87 −3.367; 3.37 −1.416; 3.87 −1.919; 4.37 −5.090; 4.87 −6.797; 5.37 −3.479; 5.87 0.727; 6.37 2.011; 6.87 2.254; 7.37 2.299; 7.87 2.307; 8.37 2.309; 8.87 2.309; 9.37 2.309; 9.87 2.309; 10.37 2.309; 10.87 2.309; 11.37 2.309; 11.87 2.309; 12.37 2.309
```

The vacuum level, read 1.5 Å from the cell's edge, is 2.471 eV below the slab and 2.309 above it. It changes by 0.000 eV over the next 0.7 Å inward.

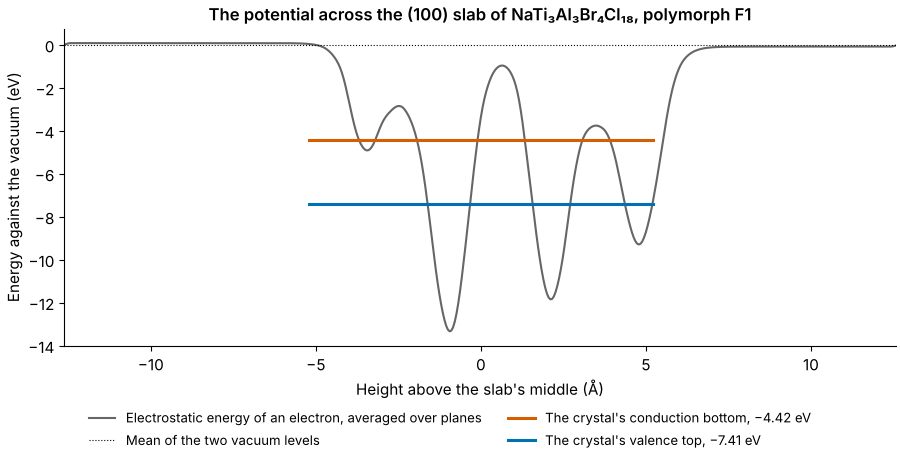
The potential across the (100) slab in r²SCAN+rVV10, with the crystal's band edges placed on it.

VASP printed the potential at each atom's core, and the levels at the k-points of the slab's highest filled one and its lowest empty one:

```
 average (electrostatic) potential at core
       1 -57.5334       2 -57.9869       3 -86.7746       4 -86.7275       5 -87.4670
       6 -86.9621       7 -86.7538       8 -86.8859       9-156.8184      10-157.2572
      11-156.2257      12-156.1890      13-156.0643      14-156.8312      15-156.9585
      16-156.9509      17-156.3759      18-156.8588      19-156.9592      20-156.1588
      21-156.5244      22-156.3607      23-157.9023      24-158.0263      25-158.0348
      26-157.8788      27-157.3826      28-156.9925      29-156.9190      30-157.0326
      31-157.1509      32-156.9286      33-156.1089      34-156.2166      35-156.6316
      36-157.5541      37-156.9002      38-156.2203      39-157.3839      40-157.0406
      41-157.0569      42-157.2092      43-156.9901      44-156.9741      45-113.9142
      46-113.6774      47-114.3469      48-113.9509      49-114.0742      50-113.8493
      51 -73.2093      52 -73.2774      53 -73.3590      54 -73.4180      55 -73.8058
      56 -73.6259      57 -73.4285      58 -73.6311

 k-point     3 :       0.0000    0.5000    0.0000
  band No.  band energies     occupation 
    204      -5.2122      2.00000
    205      -5.1540      2.00000
    206      -5.0386      2.00000
    207      -2.3056      0.00000
    208      -2.2834      0.00000
    209      -2.0871      0.00000

 k-point     1 :       0.0000    0.0000    0.0000
  band No.  band energies     occupation 
    204      -5.2091      2.00000
    205      -5.1519      2.00000
    206      -5.0422      2.00000
    207      -2.3057      0.00000
    208      -2.2840      0.00000
    209      -2.0885      0.00000
```

The potential at each atom's core, in eV, is compared with that at the same site of the crystal. The atoms marked as inner give the shift between the two zeros, and the others show how far the face's influence reaches.

| Atom | Height (Å) | In the slab | In the crystal | Shift | Inner |
| --- | --- | --- | --- | --- | --- |
| Na 1 | −3.90 | −57.533 | −52.732 | −4.801 |  |
| Cl 9 | −3.70 | −156.818 | −152.601 | −4.217 |  |
| Cl 11 | −3.62 | −156.226 | −152.622 | −3.603 |  |
| Cl 10 | −3.56 | −157.257 | −152.836 | −4.421 |  |
| Cl 12 | −3.50 | −156.189 | −152.771 | −3.418 |  |
| Cl 13 | −3.04 | −156.064 | −152.555 | −3.509 |  |
| Cl 14 | −2.96 | −156.831 | −152.603 | −4.229 |  |
| Al 3 | −2.22 | −86.775 | −82.724 | −4.051 |  |
| Al 4 | −2.17 | −86.728 | −82.765 | −3.962 | yes |
| Al 5 | −1.50 | −87.467 | −83.241 | −4.226 | yes |
| Al 6 | −1.46 | −86.962 | −83.208 | −3.755 | yes |
| Cl 15 | −1.35 | −156.958 | −152.805 | −4.153 | yes |
| Br 51 | −1.25 | −73.209 | −69.174 | −4.035 | yes |
| Cl 16 | −1.20 | −156.951 | −152.815 | −4.136 | yes |
| Cl 17 | −1.16 | −156.376 | −152.215 | −4.161 | yes |
| Cl 18 | −1.15 | −156.859 | −152.759 | −4.100 | yes |
| Br 52 | −1.05 | −73.277 | −69.175 | −4.102 | yes |
| Cl 19 | −1.02 | −156.959 | −152.802 | −4.157 | yes |
| Cl 20 | −0.98 | −156.159 | −152.267 | −3.892 | yes |
| Cl 21 | −0.91 | −156.524 | −152.405 | −4.120 | yes |
| Cl 22 | −0.83 | −156.361 | −152.353 | −4.008 | yes |
| Cl 23 | −0.63 | −157.902 | −153.911 | −3.992 | yes |
| Cl 24 | −0.62 | −158.026 | −153.921 | −4.106 | yes |
| Cl 25 | −0.55 | −158.035 | −153.912 | −4.123 | yes |
| Cl 26 | −0.51 | −157.879 | −153.907 | −3.972 | yes |
| Ti 45 | −0.48 | −113.914 | −109.737 | −4.177 | yes |
| Ti 46 | −0.40 | −113.677 | −109.571 | −4.107 | yes |
| Cl 27 | 1.67 | −157.383 | −153.000 | −4.383 | yes |
| Cl 28 | 1.69 | −156.993 | −152.822 | −4.170 | yes |
| Al 7 | 1.75 | −86.754 | −82.808 | −3.946 | yes |
| Cl 29 | 1.77 | −156.919 | −152.771 | −4.148 | yes |
| Al 8 | 1.78 | −86.886 | −82.824 | −4.062 | yes |
| Cl 30 | 1.82 | −157.033 | −153.020 | −4.012 | yes |
| Br 53 | 2.05 | −73.359 | −69.158 | −4.201 | yes |
| Cl 31 | 2.11 | −157.151 | −152.726 | −4.425 | yes |
| Cl 32 | 2.12 | −156.929 | −152.622 | −4.307 | yes |
| Cl 33 | 2.17 | −156.109 | −152.644 | −3.465 | yes |
| Cl 34 | 2.22 | −156.217 | −152.202 | −4.015 | yes |
| Cl 37 | 2.39 | −156.900 | −152.697 | −4.203 |  |
| Cl 38 | 2.45 | −156.220 | −152.701 | −3.519 |  |
| Cl 35 | 2.47 | −156.632 | −152.232 | −4.400 |  |
| Br 54 | 2.56 | −73.418 | −69.568 | −3.850 |  |
| Cl 36 | 2.57 | −157.554 | −153.145 | −4.409 |  |
| Ti 47 | 3.32 | −114.347 | −109.914 | −4.433 |  |
| Ti 48 | 3.44 | −113.951 | −109.946 | −4.005 |  |
| Na 2 | 3.71 | −57.987 | −52.681 | −5.306 |  |
| Ti 49 | 4.27 | −114.074 | −109.553 | −4.521 |  |
| Ti 50 | 4.36 | −113.849 | −109.562 | −4.287 |  |
| Cl 39 | 4.43 | −157.384 | −153.031 | −4.353 |  |
| Cl 41 | 4.60 | −157.057 | −153.067 | −3.990 |  |
| Cl 40 | 4.71 | −157.041 | −153.008 | −4.033 |  |
| Br 55 | 4.72 | −73.806 | −69.408 | −4.398 |  |
| Cl 42 | 4.98 | −157.209 | −152.751 | −4.458 |  |
| Br 56 | 5.00 | −73.626 | −69.204 | −4.422 |  |
| Br 57 | 5.08 | −73.428 | −69.224 | −4.205 |  |
| Cl 43 | 5.12 | −156.990 | −152.760 | −4.230 |  |
| Cl 44 | 5.17 | −156.974 | −152.769 | −4.205 |  |
| Br 58 | 5.23 | −73.631 | −69.170 | −4.461 |  |

The 30 inner atoms' mean shift is −4.081 eV, with a scatter of 0.176 about a slope that, if it went on, would drop 0.06 eV from the middle to a side.

So the crystal's valence top lies at −0.939 + (−4.081) = −5.020 eV on the slab's zero. The ionisation energy is 2.390 − (−5.020) = 7.410 eV, as the mean of 7.49 below and 7.33 above. The electron affinity is that less the gap, 7.410 − 2.994 = 4.416 eV.

For both energies the error in eV is 0.176 for the inner cores' scatter, 0.063 for the field inside and 0.000 for the mesh, which combine as √(0.176² + 0.063² + 0.000²) = 0.187, with the mesh's taken from (001). The slab's highest filled level lies 0.02 eV below the crystal's valence top. Within the atoms' spheres it is 65% Br p and 32% Cl p, with 21% on the 45% of the atoms that lie within 2.5 Å of the outermost. The slab's lowest empty level lies 0.28 eV below the crystal's conduction bottom. Within the atoms' spheres it is 88% Ti d, 7% Cl p and 4% Br p, with 95% on the 45% of the atoms that lie within 2.5 Å of the outermost.

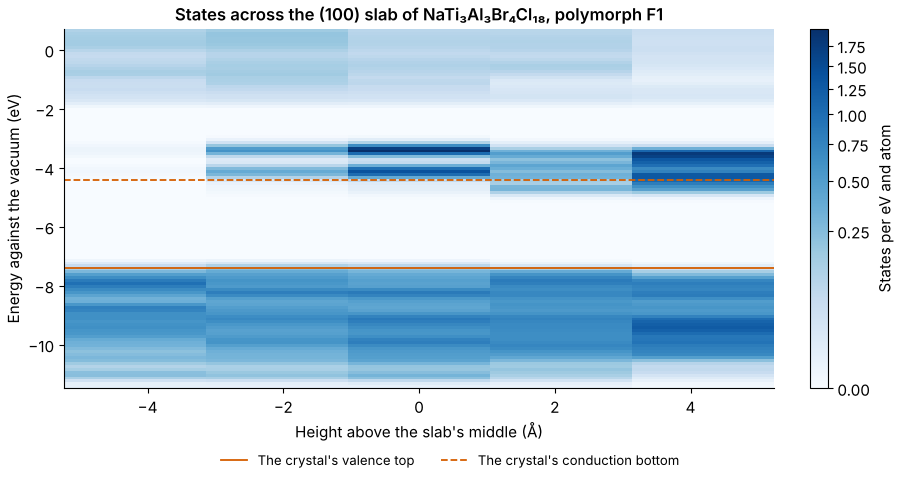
The density of states in slices across the (100) slab in r²SCAN+rVV10, counting only what lies within the atoms' spheres, with each atom shared between its two nearest slices. It comes from a 2×2×1 mesh with each level broadened by a Gaussian of 0.1 eV, so edges are blurred and a wide band can show false dips. The colour scale is stretched at its low end, so that faint states show.

These are the states per eV and atom near the edges, by slices of height in Å. Energies are in eV from the crystal's valence top.

| Energy | −5.2 to −3.1 | −3.1 to −1.0 | −1.0 to 1.0 | 1.0 to 3.1 | 3.1 to 5.2 |
| --- | --- | --- | --- | --- | --- |
| −2.42 | 0.373 | 0.577 | 0.770 | 0.647 | 0.899 |
| −2.22 | 0.557 | 0.470 | 0.566 | 0.647 | 1.014 |
| −2.02 | 0.629 | 0.505 | 0.640 | 0.684 | 1.250 |
| −1.82 | 0.581 | 0.641 | 0.812 | 0.717 | 1.124 |
| −1.62 | 0.629 | 0.658 | 0.760 | 0.713 | 0.774 |
| −1.42 | 0.742 | 0.530 | 0.449 | 0.528 | 0.524 |
| −1.22 | 0.555 | 0.435 | 0.437 | 0.586 | 0.536 |
| −1.02 | 0.326 | 0.482 | 0.551 | 0.592 | 0.633 |
| −0.82 | 0.571 | 0.813 | 0.859 | 0.706 | 0.809 |
| −0.62 | 0.830 | 0.522 | 0.462 | 0.680 | 0.761 |
| −0.42 | 0.845 | 0.583 | 0.470 | 0.853 | 0.722 |
| −0.22 | 0.478 | 0.464 | 0.382 | 0.589 | 0.264 |
| −0.02 | 0.150 | 0.256 | 0.199 | 0.142 | 0.047 |
| 0.18 | 0.012 | 0.023 | 0.017 | 0.002 | 0.001 |
| 0.38 | 0.000 | 0.000 | 0.000 | 0.000 | 0.000 |
| 0.58 | 0.000 | 0.000 | 0.000 | 0.000 | 0.000 |
| 0.78 | 0.000 | 0.000 | 0.000 | 0.000 | 0.000 |
| 0.98 | 0.000 | 0.000 | 0.000 | 0.000 | 0.000 |
| 1.58 | 0.000 | 0.000 | 0.000 | 0.000 | 0.000 |
| 1.78 | 0.000 | 0.000 | 0.000 | 0.000 | 0.000 |
| 1.98 | 0.000 | 0.000 | 0.000 | 0.000 | 0.000 |
| 2.18 | 0.000 | 0.000 | 0.000 | 0.000 | 0.000 |
| 2.38 | 0.000 | 0.000 | 0.000 | 0.001 | 0.001 |
| 2.58 | 0.000 | 0.000 | 0.003 | 0.117 | 0.173 |
| 2.78 | 0.000 | 0.001 | 0.008 | 0.290 | 0.625 |
| 2.98 | 0.000 | 0.019 | 0.069 | 0.154 | 1.087 |
| 3.18 | 0.000 | 0.291 | 1.022 | 0.336 | 1.278 |
| 3.38 | 0.000 | 0.263 | 0.990 | 0.353 | 0.686 |
| 3.58 | 0.000 | 0.017 | 0.068 | 0.292 | 1.159 |
| 3.78 | 0.000 | 0.078 | 0.258 | 0.370 | 1.658 |
| 3.98 | 0.002 | 0.597 | 1.975 | 0.335 | 1.096 |
| 4.18 | 0.000 | 0.191 | 0.660 | 0.032 | 0.053 |
| 4.38 | 0.000 | 0.002 | 0.008 | 0.000 | 0.000 |
| 4.58 | 0.000 | 0.000 | 0.000 | 0.000 | 0.000 |
| 4.78 | 0.000 | 0.000 | 0.000 | 0.000 | 0.000 |
| 4.98 | 0.000 | 0.000 | 0.000 | 0.000 | 0.000 |
| 5.18 | 0.000 | 0.000 | 0.000 | 0.000 | 0.000 |
| 5.38 | 0.000 | 0.000 | 0.000 | 0.000 | 0.000 |

### The hybrid's correction

A semilocal functional usually puts a crystal's filled levels too high and its gap too narrow. The effect of the hybrid HSE06 is found on a thin slab of 58 atoms cut on (001) and relaxed in PET-MAD, and on the crystal. Each is run in both functionals at one geometry, cutoff (500 eV) and mesh, so that those errors cancel. The slab gives the move of the valence top against the vacuum, and the crystal the change of the gap.

The thin slab in r²SCAN+rVV10, with its cycles, its levels at the two edges and its planar average:

```
       N       E                     dE             d eps       ncg     rms          rms(c)
DAV:   1    -0.548846573580E+03   -0.54885E+03   -0.99234E+00  1695   0.170E+01    0.822E+00
DAV:   2    -0.547741640803E+03    0.11049E+01   -0.11152E+00  1950   0.867E+00    0.542E+00
DAV:   3    -0.547762659507E+03   -0.21019E-01   -0.40519E-01  2025   0.296E+00    0.427E+00
DAV:   4    -0.547825778559E+03   -0.63119E-01   -0.23020E-01  2010   0.339E+00    0.185E+00
DAV:   5    -0.547758633970E+03    0.67145E-01   -0.12120E-01  1950   0.329E+00    0.624E-01
DAV:   6    -0.547756498889E+03    0.21351E-02   -0.25341E-02  2010   0.648E-01    0.484E-01
DAV:   7    -0.547755964062E+03    0.53483E-03   -0.30745E-03  1920   0.166E-01    0.398E-01
DAV:   8    -0.547754238557E+03    0.17255E-02   -0.55144E-03  1965   0.642E-01    0.170E-01
DAV:   9    -0.547754231987E+03    0.65708E-05   -0.21895E-03  1755   0.148E-01    0.101E-01
DAV:  10    -0.547754159384E+03    0.72603E-04   -0.18906E-04  1680   0.651E-02    0.723E-02
DAV:  11    -0.547754123013E+03    0.36371E-04   -0.73791E-05  1155   0.999E-02    0.245E-02
DAV:  12    -0.547754225478E+03   -0.10247E-03   -0.20289E-04  1695   0.646E-02    0.193E-02
DAV:  13    -0.547754253523E+03   -0.28045E-04   -0.16359E-04  1335   0.355E-02    0.160E-02
DAV:  14    -0.547754279178E+03   -0.25655E-04   -0.43915E-06   810   0.212E-02    0.152E-02
DAV:  15    -0.547754458490E+03   -0.17931E-03   -0.13350E-04  1365   0.755E-02    0.124E-02
DAV:  16    -0.547754500684E+03   -0.42194E-04   -0.14497E-04  1395   0.297E-02    0.150E-02
DAV:  17    -0.547754497487E+03    0.31978E-05   -0.13426E-05   810   0.180E-02
   1 F= -.54775450E+03 E0= -.54775450E+03  d E =-.394866E-29

 k-point     2 :       0.5000    0.0000    0.0000
  band No.  band energies     occupation 
    204      -4.3258      2.00000
    205      -4.2924      2.00000
    206      -4.2238      2.00000
    207      -1.6571      0.00000
    208      -1.6510      0.00000
    209      -1.6264      0.00000

 k-point     1 :       0.0000    0.0000    0.0000
  band No.  band energies     occupation 
    204      -4.3380      2.00000
    205      -4.2899      2.00000
    206      -4.2371      2.00000
    207      -1.6681      0.00000
    208      -1.6483      0.00000
    209      -1.6292      0.00000

−14.23 3.603; −13.73 3.604; −13.23 3.604; −12.73 3.604; −12.23 3.605; −11.73 3.606; −11.23 3.607; −10.73 3.609; −10.23 3.610; −9.73 3.612; −9.23 3.608; −8.73 3.574; −8.23 3.384; −7.73 2.392; −7.23 0.877; −6.73 1.141; −6.23 0.946; −5.73 −5.154; −5.23 −7.901; −4.73 −1.359; −4.23 −0.862; −3.73 −7.489; −3.23 −5.959; −2.73 0.520; −2.23 0.541; −1.73 −4.343; −1.23 −3.736; −0.73 −0.201; −0.23 −5.642; 0.27 −11.981; 0.77 −4.062; 1.27 −1.173; 1.77 −6.602; 2.27 −6.243; 2.77 −1.146; 3.27 −1.427; 3.77 −4.122; 4.27 −4.636; 4.77 −1.876; 5.27 −0.794; 5.77 −2.998; 6.27 −1.434; 6.77 −2.028; 7.27 −2.804; 7.77 0.584; 8.27 2.603; 8.77 2.969; 9.27 3.036; 9.77 3.048; 10.27 3.051; 10.77 3.052; 11.27 3.053; 11.77 3.053; 12.27 3.054; 12.77 3.054; 13.27 3.054; 13.77 3.054; 14.27 3.054
```

The crystal in r²SCAN+rVV10:

```
       N       E                     dE             d eps       ncg     rms          rms(c)
DAV:   1    -0.550340202512E+03   -0.55034E+03   -0.10422E+01  1755   0.186E+01    0.855E+00
DAV:   2    -0.549679715471E+03    0.66049E+00   -0.30781E+00  1980   0.178E+01    0.684E+00
DAV:   3    -0.549059700391E+03    0.62002E+00   -0.57441E-01  1935   0.107E+01    0.350E+00
DAV:   4    -0.549074108100E+03   -0.14408E-01   -0.22731E-01  2010   0.269E+00    0.827E-01
DAV:   5    -0.549062869072E+03    0.11239E-01   -0.50059E-02  1980   0.172E+00    0.534E-01
DAV:   6    -0.549059462466E+03    0.34066E-02   -0.78546E-03  1965   0.629E-01    0.344E-01
DAV:   7    -0.549059503670E+03   -0.41204E-04   -0.38978E-03  1875   0.169E-01    0.936E-02
DAV:   8    -0.549059512348E+03   -0.86783E-05   -0.27381E-04  1710   0.120E-01    0.629E-02
DAV:   9    -0.549059494687E+03    0.17661E-04   -0.32179E-05  1020   0.624E-02    0.361E-02
DAV:  10    -0.549059501804E+03   -0.71164E-05   -0.24260E-05   870   0.442E-02
   1 F= -.54905950E+03 E0= -.54905950E+03  d E =-.111755E-12

 k-point     1 :       0.0000    0.0000    0.0000
  band No.  band energies     occupation 
    204      -1.0346      2.00000
    205      -0.9939      2.00000
    206      -0.9378      2.00000
    207       2.0599      0.00000
    208       2.0877      0.00000
    209       2.1191      0.00000

 k-point     2 :       0.5000    0.0000    0.0000
  band No.  band energies     occupation 
    204      -1.0248      2.00000
    205      -1.0047      2.00000
    206      -0.9461      2.00000
    207       2.0579      0.00000
    208       2.0971      0.00000
    209       2.1274      0.00000
```

The thin slab in HSE06, with its cycles, its levels at the two edges and its planar average:

```
       N       E                     dE             d eps       ncg     rms          rms(c)
DAV:   1    -0.305471018011E+03   -0.30547E+03   -0.81775E+00  1650   0.251E+01    0.149E+01
DAV:   2    -0.304159336271E+03    0.13117E+01   -0.21548E+00  1950   0.881E+00    0.181E+01
DAV:   3    -0.304508329524E+03   -0.34899E+00   -0.26224E-01  1965   0.258E+00    0.217E+01
DAV:   4    -0.305358352706E+03   -0.85002E+00   -0.27488E+00  1950   0.160E+01    0.102E+01
DAV:   5    -0.305344191392E+03    0.14161E-01   -0.89370E-01  1680   0.304E+00    0.110E+01
DAV:   6    -0.304777721792E+03    0.56647E+00   -0.60095E-02  1785   0.270E+00    0.106E+01
DAV:   7    -0.303850022252E+03    0.92770E+00   -0.11507E+00  1950   0.101E+01    0.532E+00
DAV:   8    -0.304210029724E+03   -0.36001E+00   -0.50298E-01  1950   0.211E+00    0.345E+00
DAV:   9    -0.304232714208E+03   -0.22684E-01   -0.28724E-02  2100   0.856E-01    0.337E+00
DAV:  10    -0.304202766442E+03    0.29948E-01   -0.73213E-03  1950   0.884E-01    0.307E+00
DAV:  11    -0.304237558547E+03   -0.34792E-01   -0.14325E-01  2010   0.278E+00    0.256E+00
DAV:  12    -0.304273420099E+03   -0.35862E-01   -0.55155E-02  2025   0.860E-01    0.250E+00
DAV:  13    -0.304277416544E+03   -0.39964E-02   -0.41704E-03  2145   0.332E-01    0.244E+00
DAV:  14    -0.304264191483E+03    0.13225E-01   -0.42532E-04  1830   0.130E-01    0.236E+00
DAV:  15    -0.304230031063E+03    0.34160E-01   -0.49094E-03  1920   0.588E-01    0.203E+00
DAV:  16    -0.304178272765E+03    0.51758E-01   -0.68429E-02  2010   0.204E+00    0.463E-01
DAV:  17    -0.304208246893E+03   -0.29974E-01   -0.57706E-02  2025   0.112E+00    0.629E-01
DAV:  18    -0.304214120499E+03   -0.58736E-02   -0.45549E-03  2085   0.336E-01    0.785E-01
DAV:  19    -0.304213743965E+03    0.37653E-03   -0.36961E-04  2055   0.890E-02    0.818E-01
DAV:  20    -0.304212718246E+03    0.10257E-02   -0.24529E-05  1350   0.207E-02    0.813E-01
DAV:  21    -0.304208885160E+03    0.38331E-02   -0.24760E-04  1950   0.131E-01    0.741E-01
DAV:  22    -0.304199210036E+03    0.96751E-02   -0.38770E-03  2025   0.465E-01    0.449E-01
DAV:  23    -0.304196312496E+03    0.28975E-02   -0.14549E-02  2025   0.890E-01    0.119E-01
DAV:  24    -0.304200459506E+03   -0.41470E-02   -0.52594E-03  2040   0.294E-01    0.291E-01
DAV:  25    -0.304200781854E+03   -0.32235E-03   -0.26715E-04  2025   0.962E-02    0.334E-01
DAV:  26    -0.304200352647E+03    0.42921E-03   -0.34274E-05  1380   0.248E-02    0.328E-01
DAV:  27    -0.304199470617E+03    0.88203E-03   -0.62898E-05  1620   0.748E-02    0.284E-01
DAV:  28    -0.304197783491E+03    0.16871E-02   -0.10455E-03  2010   0.234E-01    0.139E-01
DAV:  29    -0.304198041673E+03   -0.25818E-03   -0.40489E-04  1950   0.770E-02    0.926E-02
DAV:  30    -0.304198143496E+03   -0.10182E-03   -0.56258E-06   990   0.147E-02    0.918E-02
DAV:  31    -0.304198386290E+03   -0.24279E-03   -0.28598E-05  1290   0.681E-02    0.123E-01
DAV:  32    -0.304198406318E+03   -0.20027E-04   -0.27727E-05  1215   0.175E-02    0.131E-01
DAV:  33    -0.304198028538E+03    0.37778E-03   -0.61063E-05  1725   0.951E-02    0.815E-02
DAV:  34    -0.304197954603E+03    0.73935E-04   -0.17383E-04  1965   0.712E-02    0.365E-02
DAV:  35    -0.304197991045E+03   -0.36441E-04   -0.43835E-06   900   0.178E-02    0.300E-02
DAV:  36    -0.304197977889E+03    0.13155E-04   -0.31167E-05  1290   0.198E-02    0.142E-02
DAV:  37    -0.304197982410E+03   -0.45210E-05   -0.40414E-05  1305   0.295E-02
   1 F= -.30419798E+03 E0= -.30419798E+03  d E =-.370588E-19

 k-point     2 :       0.5000    0.0000    0.0000
  band No.  band energies     occupation 
    204      -4.8080      2.00000
    205      -4.7776      2.00000
    206      -4.6982      2.00000
    207      -1.2263      0.00000
    208      -1.2185      0.00000
    209      -1.1880      0.00000

 k-point     1 :       0.0000    0.0000    0.0000
  band No.  band energies     occupation 
    204      -4.8191      2.00000
    205      -4.7721      2.00000
    206      -4.7158      2.00000
    207      -1.2378      0.00000
    208      -1.2155      0.00000
    209      -1.1916      0.00000

−14.23 3.641; −13.73 3.641; −13.23 3.641; −12.73 3.641; −12.23 3.641; −11.73 3.641; −11.23 3.641; −10.73 3.642; −10.23 3.642; −9.73 3.641; −9.23 3.634; −8.73 3.598; −8.23 3.403; −7.73 2.408; −7.23 0.889; −6.73 1.148; −6.23 0.929; −5.73 −5.183; −5.23 −7.929; −4.73 −1.400; −4.23 −0.892; −3.73 −7.520; −3.23 −6.001; −2.73 0.484; −2.23 0.510; −1.73 −4.351; −1.23 −3.746; −0.73 −0.217; −0.23 −5.639; 0.27 −11.979; 0.77 −4.063; 1.27 −1.191; 1.77 −6.605; 2.27 −6.246; 2.77 −1.166; 3.27 −1.437; 3.77 −4.128; 4.27 −4.636; 4.77 −1.890; 5.27 −0.827; 5.77 −3.037; 6.27 −1.471; 6.77 −2.046; 7.27 −2.796; 7.77 0.586; 8.27 2.605; 8.77 2.974; 9.27 3.041; 9.77 3.053; 10.27 3.055; 10.77 3.056; 11.27 3.056; 11.77 3.056; 12.27 3.056; 12.77 3.056; 13.27 3.056; 13.77 3.056; 14.27 3.056
```

The crystal in HSE06:

```
       N       E                     dE             d eps       ncg     rms          rms(c)
DAV:   1    -0.304898538172E+03   -0.30490E+03   -0.84693E+00  1590   0.229E+01    0.162E+01
DAV:   2    -0.303982098020E+03    0.91644E+00   -0.18520E+00  2010   0.775E+00    0.185E+01
DAV:   3    -0.304154770194E+03   -0.17267E+00   -0.22932E-01  1500   0.116E+00    0.201E+01
DAV:   4    -0.309596235611E+03   -0.54415E+01   -0.80042E+00  1980   0.255E+01    0.155E+01
DAV:   5    -0.305149433582E+03    0.44468E+01   -0.15471E+00  1770   0.115E+01    0.124E+01
DAV:   6    -0.303081681380E+03    0.20678E+01   -0.26562E+00  1980   0.147E+01    0.566E+00
DAV:   7    -0.304121563176E+03   -0.10399E+01   -0.55868E-01  1650   0.241E+00    0.341E+00
DAV:   8    -0.304095874185E+03    0.25689E-01   -0.37109E-02  1950   0.647E-01    0.305E+00
DAV:   9    -0.304097876522E+03   -0.20023E-02   -0.27989E-03  2100   0.164E-01    0.293E+00
DAV:  10    -0.304085908908E+03    0.11968E-01   -0.11270E-03  2010   0.234E-01    0.262E+00
DAV:  11    -0.304055600360E+03    0.30309E-01   -0.11742E-02  1860   0.519E-01    0.189E+00
DAV:  12    -0.304037411094E+03    0.18189E-01   -0.11565E-02  1950   0.458E-01    0.139E+00
DAV:  13    -0.304043479051E+03   -0.60680E-02   -0.25027E-03  1680   0.105E-01    0.135E+00
DAV:  14    -0.304033442039E+03    0.10037E-01   -0.12250E-03  2100   0.248E-01    0.119E+00
DAV:  15    -0.304013589605E+03    0.19852E-01   -0.82258E-03  2040   0.633E-01    0.759E-01
DAV:  16    -0.304005150087E+03    0.84395E-02   -0.15502E-02  2040   0.875E-01    0.254E-01
DAV:  17    -0.304008597197E+03   -0.34471E-02   -0.44927E-03  2010   0.325E-01    0.164E-01
DAV:  18    -0.304009209085E+03   -0.61189E-03   -0.45438E-04  2070   0.151E-01    0.162E-01
DAV:  19    -0.304008868457E+03    0.34063E-03   -0.11161E-03  1980   0.163E-01    0.126E-01
DAV:  20    -0.304009099095E+03   -0.23064E-03   -0.60960E-04  1860   0.791E-02    0.149E-01
DAV:  21    -0.304008757336E+03    0.34176E-03   -0.43734E-04  1980   0.148E-01    0.931E-02
DAV:  22    -0.304009094236E+03   -0.33690E-03   -0.66850E-04  2040   0.125E-01    0.127E-01
DAV:  23    -0.304009124792E+03   -0.30556E-04   -0.64618E-05  1560   0.345E-02    0.126E-01
DAV:  24    -0.304009039340E+03    0.85452E-04   -0.13536E-05   960   0.148E-02    0.117E-01
DAV:  25    -0.304009009785E+03    0.29556E-04   -0.50795E-06   810   0.116E-02    0.111E-01
DAV:  26    -0.304008937388E+03    0.72397E-04   -0.20045E-05  1320   0.229E-02    0.950E-02
DAV:  27    -0.304008932489E+03    0.48989E-05   -0.11730E-05   960   0.133E-02
   1 F= -.30400893E+03 E0= -.30400893E+03  d E =-.284496E-63

 k-point     1 :       0.0000    0.0000    0.0000
  band No.  band energies     occupation 
    204      -1.5141      2.00000
    205      -1.4492      2.00000
    206      -1.3951      2.00000
    207       2.5395      0.00000
    208       2.5646      0.00000
    209       2.5990      0.00000

 k-point     2 :       0.5000    0.0000    0.0000
  band No.  band energies     occupation 
    204      -1.4848      2.00000
    205      -1.4625      2.00000
    206      -1.3994      2.00000
    207       2.5369      0.00000
    208       2.5740      0.00000
    209       2.6072      0.00000
```

| eV | r²SCAN+rVV10 | HSE06 |
| --- | --- | --- |
| Slab (2×1×1): vacuum level | 3.329 | 3.349 |
| Slab: highest filled level | −4.224 | −4.698 |
| Slab: their difference | 7.553 | 8.047 |
| Crystal (2×1×1): highest filled level | −0.938 | −1.395 |
| Crystal: lowest empty level | 2.058 | 2.537 |
| Crystal: gap on that mesh | 2.996 | 3.932 |

HSE06 changes the ionisation energy by 8.047 − 7.553 = +0.494 eV, and the gap by +0.936 eV, to 3.93. The electron affinity therefore changes by −0.442 eV. These changes are applied to every face, which assumes that the thin slab's levels respond as the crystal's do. As a test, the thin slab's own gap goes from 2.556 to 3.460 eV, a change that differs from the crystal's by 0.032 eV. That is taken as the error of the shift, though it tests the gap and not the valence top alone.

### The alignment

| Face | Ionisation energy, r²SCAN+rVV10 (eV) | Electron affinity (eV) | Ionisation energy, shifted by HSE06 (eV) | Electron affinity (eV) |
| --- | --- | --- | --- | --- |
| (100) | 7.41 | 4.42 | 7.90 | 3.97 |

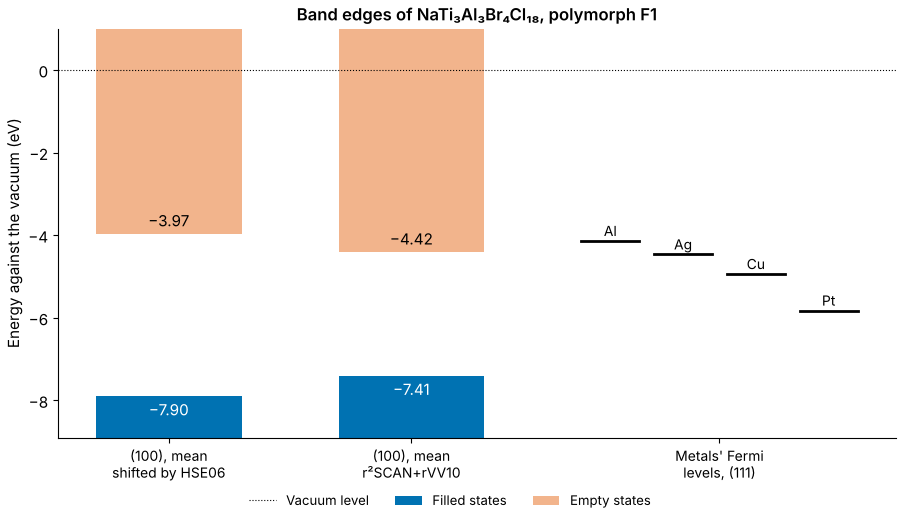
The band edges against the vacuum, face by face, beside the Fermi levels of metals as calculated in r²SCAN+rVV10. A mean is that of a slab's two unlike sides.

In r²SCAN+rVV10 the (100) slab has an empty level 0.28 eV below the conduction bottom, with 95% of it on the outer 38% of the atoms.

By the Schottky–Mott rule a metal of work function Φ has a barrier of Φ less the affinity for electrons, and of the ionisation energy less Φ for holes. A negative barrier means that carriers spill in. Real interfaces have states of their own, which draw the barriers toward a common value. The metals' work functions come from (111) slabs, calculated in r²SCAN+rVV10 by the same method. For each, the Fermi level and the planar average were:

```
Al, 9 layers, 20×20×1 mesh

 E-fermi :   4.0038     XC(G=0):  -7.6679     alpha+bet : -9.9940

−14.64 8.146; −13.14 8.146; −11.64 8.032; −10.14 3.371; −8.64 −3.695; −7.14 −11.490; −5.64 3.044; −4.14 −6.661; −2.64 −9.401; −1.14 3.188; 0.36 −9.142; 1.86 −6.858; 3.36 3.047; 4.86 −11.383; 6.36 −4.547; 7.86 2.814; 9.36 −13.411; 10.86 7.278; 12.36 8.130; 13.86 8.147; 15.36 8.145
```

So Al has 8.146 − (4.004) = 4.14 eV.

```
Ag, 9 layers, 20×20×1 mesh

 E-fermi :   3.0705     XC(G=0):  -8.9833     alpha+bet : -6.3007

−15.12 7.538; −13.62 7.537; −12.12 7.489; −10.62 5.384; −9.12 −10.134; −7.62 −4.396; −6.12 2.654; −4.62 −13.264; −3.12 0.235; −1.62 −0.237; −0.12 −13.071; 1.38 2.918; 2.88 −5.026; 4.38 −9.917; 5.88 3.656; 7.38 −9.875; 8.88 −4.741; 10.38 3.585; 11.88 7.450; 13.38 7.536; 14.88 7.538
```

So Ag has 7.538 − (3.070) = 4.47 eV.

```
Cu, 10 layers, 22×22×1 mesh

 E-fermi :   1.7365     XC(G=0):  -9.4817     alpha+bet : -7.3724

−14.81 6.679; −13.31 6.674; −11.81 6.627; −10.31 4.255; −8.81 −5.879; −7.31 −8.695; −5.81 −1.137; −4.31 0.255; −2.81 −7.567; −1.31 −7.301; 0.19 0.661; 1.69 −1.623; 3.19 −9.003; 4.69 −5.147; 6.19 1.355; 7.69 −3.765; 9.19 −9.046; 10.69 5.743; 12.19 6.656; 13.69 6.675; 15.19 6.680
```

So Cu has 6.679 − (1.736) = 4.94 eV.

```
Pt, 9 layers, 20×20×1 mesh

 E-fermi :   4.3449     XC(G=0): -10.1580     alpha+bet : -9.2344

−14.69 10.172; −13.19 10.170; −11.69 10.127; −10.19 6.765; −8.69 −10.223; −7.19 −10.721; −5.69 3.965; −4.19 −12.144; −2.69 −10.215; −1.19 3.995; 0.31 −12.902; 1.81 −9.117; 3.31 3.831; 4.81 −13.684; 6.31 −8.427; 7.81 4.113; 9.31 −14.334; 10.81 9.616; 12.31 10.164; 13.81 10.171; 15.31 10.172
```

So Pt has 10.172 − (4.345) = 5.83 eV.

The barriers are those on (100), as the mean of its two sides, in the HSE06-shifted levels, whose ionisation energy is 7.90 eV and affinity 3.97 eV.

| Metal | Φ on (111) (eV) | Barrier for electrons (eV) | Barrier for holes (eV) |
| --- | --- | --- | --- |
| Al | 4.14 | 0.17 | 3.76 |
| Ag | 4.47 | 0.49 | 3.44 |
| Cu | 4.94 | 0.97 | 2.96 |
| Pt | 5.83 | 1.85 | 2.08 |

### Other orderings of this polymorph

#### F1-533

It stands for 15% of the weight at 300 K. For its crystal VASP printed:

```
 average (electrostatic) potential at core
       1 -52.6765       2 -52.6860       3 -82.7240       4 -83.2159       5 -82.8140
       6 -82.7369       7 -83.2123       8 -82.8093       9-152.8064      10-152.7703
      11-152.2036      12-152.7811      13-152.6274      14-153.8917      15-153.1153
      16-152.6844      17-152.9651      18-152.5909      19-153.0107      20-152.7809
      21-152.2069      22-152.7378      23-152.7684      24-152.3706      25-152.5691
      26-153.9029      27-152.8052      28-152.7680      29-152.2188      30-152.7855
      31-152.6176      32-153.8978      33-153.1625      34-152.6892      35-153.0078
      36-152.6066      37-153.0547      38-152.7780      39-152.2197      40-152.7367
      41-153.0151      42-152.3752      43-152.5787      44-153.9020      45-109.5687
      46-109.5401      47-109.8843      48-109.6317      49-109.5421      50-109.9961
      51 -69.1761      52 -69.1322      53 -69.1583      54 -69.3804      55 -69.1833
      56 -69.1415      57 -69.1678      58 -69.1748

 k-point     2 :       0.3333    0.0000    0.0000
  band No.  band energies     occupation 
    204      -0.9847      2.00000
    205      -0.9391      2.00000
    206      -0.8793      2.00000
    207       2.0822      0.00000
    208       2.1025      0.00000
    209       2.1472      0.00000
```

With the k-points of its band structure as well, its valence top is −0.879 eV, and its gap is 2.961 eV.

##### The (001) face of F1-533

The slab has 58 atoms in 1 repeat of the crystal, and as cut is 14.4 Å thick. No thicker one was run in DFT.

This is VASP's electrostatic energy of an electron, averaged over planes, on the slab's own zero. Each pair is a height above the slab's middle in Å and the energy in eV.

```
−14.12 3.705; −13.62 3.705; −13.12 3.705; −12.62 3.705; −12.12 3.705; −11.62 3.705; −11.12 3.705; −10.62 3.706; −10.12 3.706; −9.62 3.705; −9.12 3.699; −8.62 3.665; −8.12 3.460; −7.62 2.262; −7.12 0.358; −6.62 1.634; −6.12 −0.036; −5.62 −6.903; −5.12 −6.539; −4.62 −0.264; −4.12 −2.184; −3.62 −7.856; −3.12 −4.172; −2.62 1.086; −2.12 0.133; −1.62 −4.146; −1.12 −3.463; −0.62 −0.311; −0.12 −6.523; 0.38 −11.766; 0.88 −3.395; 1.38 −1.525; 1.88 −7.046; 2.38 −5.563; 2.88 −1.059; 3.38 −1.454; 3.88 −4.518; 4.38 −4.818; 4.88 −1.422; 5.38 −1.714; 5.88 −2.885; 6.38 −0.987; 6.88 −2.769; 7.38 −2.360; 7.88 1.623; 8.38 2.760; 8.88 2.965; 9.38 3.001; 9.88 3.007; 10.38 3.009; 10.88 3.009; 11.38 3.009; 11.88 3.009; 12.38 3.009; 12.88 3.009; 13.38 3.009; 13.88 3.009
```

The vacuum level, read 1.5 Å from the cell's edge, is 3.705 eV below the slab and 3.009 above it. It changes by 0.000 eV over the next 0.7 Å inward.

VASP printed the potential at each atom's core, and the levels at the k-points of the slab's highest filled one and its lowest empty one:

```
 average (electrostatic) potential at core
       1 -56.2680       2 -56.2730       3 -86.6709       4 -86.6771       5 -86.2896
       6 -86.2848       7 -86.3321       8 -86.3440       9-156.0091      10-155.9849
      11-155.9936      12-156.0151      13-155.9927      14-156.0018      15-156.0413
      16-156.0072      17-156.0030      18-155.7739      19-155.7723      20-155.6147
      21-155.6321      22-156.2686      23-156.2729      24-156.0929      25-156.0983
      26-157.3653      27-157.3667      28-156.1534      29-156.1682      30-157.4395
      31-157.4454      32-156.2290      33-156.2358      34-156.1926      35-156.2036
      36-156.8554      37-156.9037      38-155.8125      39-155.8250      40-156.7680
      41-156.8084      42-156.7888      43-156.7217      44-156.7597      45-112.8282
      46-112.9077      47-112.8291      48-112.8198      49-113.6759      50-113.7724
      51 -72.4397      52 -72.4236      53 -72.4396      54 -72.4122      55 -72.4201
      56 -72.4365      57 -72.4456      58 -73.1493

 k-point     2 :       0.5000    0.0000    0.0000
  band No.  band energies     occupation 
    204      -4.2730      2.00000
    205      -4.2238      2.00000
    206      -4.1604      2.00000
    207      -1.6687      0.00000
    208      -1.6671      0.00000
    209      -1.6286      0.00000

 k-point     1 :       0.0000    0.0000    0.0000
  band No.  band energies     occupation 
    204      -4.3005      2.00000
    205      -4.2315      2.00000
    206      -4.1864      2.00000
    207      -1.6774      0.00000
    208      -1.6648      0.00000
    209      -1.6322      0.00000
```

The potential at each atom's core, in eV, is compared with that at the same site of the crystal. The atoms marked as inner give the shift between the two zeros, and the others show how far the face's influence reaches.

| Atom | Height (Å) | In the slab | In the crystal | Shift | Inner |
| --- | --- | --- | --- | --- | --- |
| Cl 10 | −7.15 | −155.985 | −152.770 | −3.215 |  |
| Cl 9 | −7.10 | −156.009 | −152.768 | −3.241 |  |
| Br 52 | −5.45 | −72.424 | −69.176 | −3.247 |  |
| Cl 11 | −5.45 | −155.994 | −152.781 | −3.213 |  |
| Br 51 | −5.44 | −72.440 | −69.183 | −3.256 |  |
| Ti 45 | −5.42 | −112.828 | −109.569 | −3.259 |  |
| Cl 12 | −5.41 | −156.015 | −152.778 | −3.237 |  |
| Ti 46 | −5.36 | −112.908 | −109.632 | −3.276 |  |
| Cl 13 | −5.33 | −155.993 | −152.781 | −3.212 |  |
| Cl 14 | −5.33 | −156.002 | −152.786 | −3.216 |  |
| Cl 16 | −3.59 | −156.007 | −152.737 | −3.270 |  |
| Cl 17 | −3.56 | −156.003 | −152.738 | −3.265 |  |
| Ti 47 | −3.55 | −112.829 | −109.542 | −3.287 |  |
| Cl 15 | −3.55 | −156.041 | −152.768 | −3.273 |  |
| Ti 48 | −3.55 | −112.820 | −109.540 | −3.280 |  |
| Br 53 | −3.48 | −72.440 | −69.175 | −3.265 |  |
| Br 55 | −3.47 | −72.420 | −69.141 | −3.279 |  |
| Br 54 | −3.47 | −72.412 | −69.132 | −3.280 |  |
| Br 56 | −1.67 | −72.436 | −69.158 | −3.278 | yes |
| Br 57 | −1.66 | −72.446 | −69.168 | −3.278 | yes |
| Cl 18 | −1.53 | −155.774 | −152.375 | −3.399 | yes |
| Cl 19 | −1.47 | −155.772 | −152.371 | −3.402 | yes |
| Cl 20 | −1.28 | −155.615 | −152.204 | −3.411 | yes |
| Cl 21 | −1.27 | −155.632 | −152.219 | −3.413 | yes |
| Al 3 | 0.12 | −86.671 | −83.212 | −3.459 | yes |
| Al 4 | 0.17 | −86.677 | −83.216 | −3.461 | yes |
| Cl 22 | 0.20 | −156.269 | −152.805 | −3.463 | yes |
| Cl 23 | 0.25 | −156.273 | −152.806 | −3.466 | yes |
| Cl 24 | 0.31 | −156.093 | −152.618 | −3.475 | yes |
| Cl 25 | 0.32 | −156.098 | −152.627 | −3.471 | yes |
| Cl 26 | 0.33 | −157.365 | −153.903 | −3.462 | yes |
| Al 5 | 0.37 | −86.290 | −82.814 | −3.476 | yes |
| Al 6 | 0.38 | −86.285 | −82.809 | −3.476 | yes |
| Cl 27 | 0.38 | −157.367 | −153.902 | −3.465 | yes |
| Cl 28 | 1.93 | −156.153 | −152.591 | −3.562 | yes |
| Na 1 | 1.95 | −56.268 | −52.676 | −3.592 | yes |
| Cl 29 | 1.97 | −156.168 | −152.607 | −3.562 | yes |
| Cl 30 | 1.98 | −157.440 | −153.892 | −3.548 | yes |
| Na 2 | 2.01 | −56.273 | −52.686 | −3.587 | yes |
| Cl 31 | 2.04 | −157.445 | −153.898 | −3.548 | yes |
| Cl 32 | 2.25 | −156.229 | −152.684 | −3.545 | yes |
| Cl 33 | 2.26 | −156.236 | −152.689 | −3.547 | yes |
| Al 7 | 3.27 | −86.332 | −82.724 | −3.608 |  |
| Al 8 | 3.32 | −86.344 | −82.737 | −3.607 |  |
| Cl 34 | 4.03 | −156.193 | −152.569 | −3.624 |  |
| Cl 36 | 4.08 | −156.855 | −153.115 | −3.740 |  |
| Cl 35 | 4.10 | −156.204 | −152.579 | −3.625 |  |
| Cl 37 | 4.10 | −156.904 | −153.162 | −3.741 |  |
| Cl 38 | 4.60 | −155.812 | −152.207 | −3.606 |  |
| Cl 39 | 4.64 | −155.825 | −152.220 | −3.605 |  |
| Cl 40 | 5.63 | −156.768 | −153.011 | −3.757 |  |
| Cl 41 | 5.66 | −156.808 | −153.055 | −3.754 |  |
| Ti 49 | 5.99 | −113.676 | −109.884 | −3.792 |  |
| Ti 50 | 6.01 | −113.772 | −109.996 | −3.776 |  |
| Cl 42 | 7.06 | −156.789 | −153.015 | −3.774 |  |
| Br 58 | 7.14 | −73.149 | −69.380 | −3.769 |  |
| Cl 43 | 7.17 | −156.722 | −152.965 | −3.757 |  |
| Cl 44 | 7.22 | −156.760 | −153.008 | −3.752 |  |

The 24 inner atoms' mean shift is −3.473 eV, with a scatter of 0.030 about a slope that, if it went on, would drop 0.41 eV from the middle to a side.

No band edges are taken from this face, since its two sides differ, and its middle holds a field of about 0.06 V/Å, in a slab 14 Å thick. Its own highest filled level lies 7.87 and 7.17 eV under the vacuum below and above.

#### F1-216

It stands for 15% of the weight at 300 K. For its crystal VASP printed:

```
 average (electrostatic) potential at core
       1 -52.6738       2 -52.6677       3 -82.7321       4 -83.1945       5 -82.7986
       6 -82.7376       7 -83.1891       8 -82.7972       9-152.7798      10-152.2002
      11-152.7664      12-152.6011      13-153.8874      14-153.1624      15-152.6806
      16-153.0298      17-152.5840      18-153.0701      19-152.7587      20-152.2286
      21-152.7302      22-153.0323      23-152.7538      24-152.3578      25-152.5811
      26-153.8763      27-152.7584      28-152.2065      29-152.8088      30-152.7576
      31-152.6177      32-153.8795      33-153.1206      34-152.6743      35-152.9701
      36-152.5853      37-153.0197      38-152.2328      39-152.7765      40-152.7677
      41-152.7455      42-152.3548      43-152.5963      44-153.8822      45-109.5513
      46-109.5209      47-110.0040      48-109.5591      49-109.6311      50-109.8831
      51 -69.1528      52 -69.1604      53 -69.1210      54 -69.1327      55 -69.1725
      56 -69.1623      57 -69.1881      58 -69.3938

 k-point     1 :       0.0000    0.0000    0.0000
  band No.  band energies     occupation 
    204      -0.9857      2.00000
    205      -0.9121      2.00000
    206      -0.8146      2.00000
    207       2.0775      0.00000
    208       2.0848      0.00000
    209       2.1392      0.00000

 k-point     2 :       0.3333    0.0000    0.0000
  band No.  band energies     occupation 
    204      -0.9502      2.00000
    205      -0.9116      2.00000
    206      -0.8373      2.00000
    207       2.0757      0.00000
    208       2.0918      0.00000
    209       2.1454      0.00000
```

With the k-points of its band structure as well, its valence top is −0.815 eV, and its gap is 2.889 eV.

##### The (001) face of F1-216

The slab has 58 atoms in 1 repeat of the crystal, and as cut is 14.4 Å thick. No thicker one was run in DFT.

This is VASP's electrostatic energy of an electron, averaged over planes, on the slab's own zero. Each pair is a height above the slab's middle in Å and the energy in eV.

```
−14.12 3.604; −13.62 3.604; −13.12 3.604; −12.62 3.604; −12.12 3.604; −11.62 3.604; −11.12 3.605; −10.62 3.605; −10.12 3.604; −9.62 3.602; −9.12 3.589; −8.62 3.520; −8.12 3.166; −7.62 1.655; −7.12 1.086; −6.62 1.509; −6.12 0.336; −5.62 −5.601; −5.12 −7.465; −4.62 −0.891; −4.12 −1.701; −3.62 −7.681; −3.12 −4.864; −2.62 0.852; −2.12 0.299; −1.62 −4.775; −1.12 −2.996; −0.62 −0.206; −0.12 −6.522; 0.38 −11.716; 0.88 −3.309; 1.38 −1.638; 1.88 −6.956; 2.38 −5.369; 2.88 −1.091; 3.38 −1.378; 3.88 −4.482; 4.38 −4.891; 4.88 −1.211; 5.38 −1.666; 5.88 −2.782; 6.38 −0.918; 6.88 −2.760; 7.38 −2.210; 7.88 1.676; 8.38 2.820; 8.88 3.026; 9.38 3.063; 9.88 3.069; 10.38 3.070; 10.88 3.071; 11.38 3.071; 11.88 3.071; 12.38 3.071; 12.88 3.071; 13.38 3.071; 13.88 3.071
```

The vacuum level, read 1.5 Å from the cell's edge, is 3.604 eV below the slab and 3.071 above it. It changes by 0.000 eV over the next 0.7 Å inward.

VASP printed the potential at each atom's core, and the levels at the k-points of the slab's highest filled one and its lowest empty one:

```
 average (electrostatic) potential at core
       1 -56.2056       2 -56.2104       3 -86.6163       4 -86.6275       5 -86.2424
       6 -86.2452       7 -86.2830       8 -86.2590       9-156.0266      10-156.0526
      11-156.0457      12-156.0062      13-156.0422      14-156.0516      15-156.0470
      16-156.0582      17-156.0116      18-155.7332      19-155.7455      20-155.5942
      21-155.6001      22-156.1958      23-156.2163      24-156.0554      25-157.3140
      26-156.0477      27-157.3177      28-156.0987      29-156.0787      30-157.3822
      31-157.3729      32-156.1826      33-156.1751      34-156.1149      35-156.1418
      36-156.8035      37-156.8274      38-155.7621      39-155.7441      40-156.7352
      41-156.7057      42-156.7091      43-156.6872      44-156.6625      45-112.8672
      46-112.8788      47-112.9262      48-112.8040      49-113.6221      50-113.6970
      51 -72.4435      52 -72.4304      53 -72.4443      54 -72.4465      55 -72.4089
      56 -72.4448      57 -72.4079      58 -73.0968

 k-point     4 :       0.5000    0.5000    0.0000
  band No.  band energies     occupation 
    204      -4.3094      2.00000
    205      -4.3029      2.00000
    206      -4.1614      2.00000
    207      -1.5927      0.00000
    208      -1.5761      0.00000
    209      -1.5688      0.00000

 k-point     1 :       0.0000    0.0000    0.0000
  band No.  band energies     occupation 
    204      -4.3280      2.00000
    205      -4.2508      2.00000
    206      -4.1707      2.00000
    207      -1.6070      0.00000
    208      -1.5923      0.00000
    209      -1.5758      0.00000
```

The potential at each atom's core, in eV, is compared with that at the same site of the crystal. The atoms marked as inner give the shift between the two zeros, and the others show how far the face's influence reaches.

| Atom | Height (Å) | In the slab | In the crystal | Shift | Inner |
| --- | --- | --- | --- | --- | --- |
| Br 52 | −7.20 | −72.430 | −69.153 | −3.278 |  |
| Br 51 | −7.19 | −72.444 | −69.172 | −3.271 |  |
| Br 54 | −5.54 | −72.447 | −69.188 | −3.258 |  |
| Br 53 | −5.39 | −72.444 | −69.160 | −3.284 |  |
| Cl 9 | −5.37 | −156.027 | −152.759 | −3.268 |  |
| Ti 45 | −5.33 | −112.867 | −109.551 | −3.316 |  |
| Ti 46 | −5.31 | −112.879 | −109.559 | −3.320 |  |
| Cl 11 | −5.26 | −156.046 | −152.809 | −3.237 |  |
| Cl 12 | −5.24 | −156.006 | −152.766 | −3.240 |  |
| Cl 10 | −5.15 | −156.053 | −152.758 | −3.295 |  |
| Br 55 | −3.56 | −72.409 | −69.133 | −3.276 |  |
| Cl 13 | −3.53 | −156.042 | −152.745 | −3.297 |  |
| Cl 14 | −3.53 | −156.052 | −152.754 | −3.298 |  |
| Cl 15 | −3.50 | −156.047 | −152.768 | −3.279 |  |
| Ti 47 | −3.46 | −112.926 | −109.631 | −3.295 |  |
| Ti 48 | −3.46 | −112.804 | −109.521 | −3.283 |  |
| Br 56 | −3.40 | −72.445 | −69.162 | −3.282 |  |
| Br 57 | −3.39 | −72.408 | −69.121 | −3.287 |  |
| Cl 16 | −1.69 | −156.058 | −152.776 | −3.282 | yes |
| Cl 17 | −1.68 | −156.012 | −152.730 | −3.281 | yes |
| Cl 18 | −1.49 | −155.733 | −152.355 | −3.378 | yes |
| Cl 19 | −1.49 | −155.745 | −152.358 | −3.388 | yes |
| Cl 20 | −1.27 | −155.594 | −152.200 | −3.394 | yes |
| Cl 21 | −1.24 | −155.600 | −152.207 | −3.394 | yes |
| Al 3 | 0.13 | −86.616 | −83.189 | −3.427 | yes |
| Al 4 | 0.15 | −86.627 | −83.195 | −3.433 | yes |
| Cl 22 | 0.20 | −156.196 | −152.758 | −3.437 | yes |
| Cl 23 | 0.25 | −156.216 | −152.780 | −3.436 | yes |
| Cl 24 | 0.32 | −156.055 | −152.618 | −3.438 | yes |
| Cl 25 | 0.33 | −157.314 | −153.876 | −3.438 | yes |
| Cl 26 | 0.33 | −156.048 | −152.601 | −3.447 | yes |
| Cl 27 | 0.34 | −157.318 | −153.882 | −3.435 | yes |
| Al 5 | 0.37 | −86.242 | −82.797 | −3.445 | yes |
| Al 6 | 0.39 | −86.245 | −82.799 | −3.447 | yes |
| Cl 28 | 1.86 | −156.099 | −152.585 | −3.513 | yes |
| Cl 29 | 1.95 | −156.079 | −152.584 | −3.495 | yes |
| Na 1 | 1.97 | −56.206 | −52.674 | −3.532 | yes |
| Na 2 | 2.00 | −56.210 | −52.668 | −3.543 | yes |
| Cl 30 | 2.02 | −157.382 | −153.880 | −3.503 | yes |
| Cl 31 | 2.02 | −157.373 | −153.887 | −3.485 | yes |
| Cl 32 | 2.25 | −156.183 | −152.681 | −3.502 | yes |
| Cl 33 | 2.28 | −156.175 | −152.674 | −3.501 | yes |
| Al 7 | 3.25 | −86.283 | −82.738 | −3.545 |  |
| Al 8 | 3.29 | −86.259 | −82.732 | −3.527 |  |
| Cl 34 | 4.05 | −156.115 | −152.581 | −3.534 |  |
| Cl 37 | 4.07 | −156.827 | −153.162 | −3.665 |  |
| Cl 35 | 4.09 | −156.142 | −152.596 | −3.545 |  |
| Cl 36 | 4.11 | −156.804 | −153.121 | −3.683 |  |
| Cl 38 | 4.52 | −155.762 | −152.233 | −3.529 |  |
| Cl 39 | 4.65 | −155.744 | −152.229 | −3.516 |  |
| Cl 40 | 5.61 | −156.735 | −153.070 | −3.665 |  |
| Cl 41 | 5.66 | −156.706 | −153.020 | −3.686 |  |
| Ti 50 | 5.98 | −113.697 | −110.004 | −3.693 |  |
| Ti 49 | 6.02 | −113.622 | −109.883 | −3.739 |  |
| Cl 42 | 7.01 | −156.709 | −153.032 | −3.677 |  |
| Br 58 | 7.16 | −73.097 | −69.394 | −3.703 |  |
| Cl 43 | 7.19 | −156.687 | −153.030 | −3.657 |  |
| Cl 44 | 7.20 | −156.662 | −152.970 | −3.692 |  |

The 24 inner atoms' mean shift is −3.441 eV, with a scatter of 0.025 about a slope that, if it went on, would drop 0.32 eV from the middle to a side.

No band edges are taken from this face, since its two sides differ, and its middle holds a field of about 0.04 V/Å, in a slab 14 Å thick. Its own highest filled level lies 7.76 and 7.23 eV under the vacuum below and above.

### Wall times

VASP, r²SCAN+rVV10: the crystal of 58 atoms on a 3×2×2 mesh took 30 minutes on a machine with 16 CPU cores. VASP, HSE06 and r²SCAN+rVV10 together: the crystal of 58 atoms on a 2×1×1 mesh took 20 minutes on a machine with 60 CPU cores. VASP, HSE06 and r²SCAN+rVV10 together: the thin slab of 58 atoms on a 2×1×1 mesh took 89 minutes on half of a machine with 60 CPU cores.

### Result

On (100), the lowest of the faces that give band edges in DFT, the ionisation energy is 7.90 ± 0.19 eV and the electron affinity 3.97 ± 0.19 eV in the HSE06-shifted levels, with a gap of 3.93 eV. These are the means of its two unlike sides. The error in eV is 0.176 for the inner cores' scatter, 0.063 for the field inside, 0.000 for the mesh and 0.032 for the hybrid's shift, which combine as √(0.176² + 0.063² + 0.000² + 0.032²) = 0.190, and leaves out the functional's own. In r²SCAN+rVV10 they are 7.41 and 4.42 eV, which shows how much the functional matters.

By the Schottky–Mott rule, which ignores the interface's own states, the barrier for electrons from Al is 0.17 eV, and that for holes from Pt is 2.08 eV. Water's redox levels weren't simulated, so nothing is claimed about splitting it.

### Limits

The faces are clean and in vacuum. Water, adsorbates or another termination add dipoles, which would move these levels. Spin–orbit coupling is left out, and would move an edge that lies on a heavy element. (100) is at PET-MAD's geometry, whose error in the dipole isn't in the error bar. (001) gives no band edges, since its two sides differ, and its middle holds a field of about 0.05 V/Å, in a slab 15 Å thick. (010) gives no band edges, since its two sides differ, and its middle holds a field of about 0.07 V/Å, in a slab 14 Å thick. No other ordering gave band edges, so these are for F1-1070 alone.

HSE06's shift comes from a thin slab of (001), a face whose full slab holds an electric field, so it is less sure on the other faces than the ± says.

## Adsorption of small molecules on NaTi₃Al₃Br₄Cl₁₈, polymorph F1

### Set-up

The slabs are cut from F1-1070, the ordering of polymorph F1 that stands for the most weight at 300 K, 47%. Its indices are those of the surface energies.

The adsorption energy is E = E_both − E_slab − E_molecule, which is negative where the molecule binds. It bears on how the crystal takes to air, and on its use as a sensor or a catalyst.

The face is (001), on its best cut. It is the upper side of the (001) slab, whose other side differs and isn't searched. It is in a slab of 58 atoms whose surface cell is 9.29 by 13.00 Å at 92.3°, with one molecule in it. The sites are searched in PET-MAD, an open machine-learned potential trained on r²SCAN, with the D3 dispersion correction added. In each try the molecule is turned at random, lowered at a random place until it touches, and relaxed together with 14 of the slab's atoms. Those over 4 Å under the top are held. Water is also started split, as OH and H. A molecule counts as split if its own bonds have changed. After each try the molecule is taken away and the face relaxed again. If that lies over 0.05 eV under the clean face, the molecule has also set off a change of the face, and E_slab is the changed face's energy. A try doesn't count if it gains over 6 eV, if it only swaps an H with the slab, or if the molecule or a piece of it ends over 4.5 Å from the slab.

### The search

PET-MAD returned −258.5596 eV for the clean slab, and the following for the molecules alone.

| Molecule | Energy (eV) | Bonds (Å) |
| --- | --- | --- |
| H₂O | −15.3019 | O–H 0.96, O–H 0.96 |
| CO₂ | −24.7570 | C–O 1.16, C–O 1.16 |
| CO | −16.0395 | O–C 1.13 |
| NH₃ | −20.7768 | N–H 1.01, N–H 1.01, N–H 1.01 |

#### H₂O

The contacts are the shortest distance from each of the molecule's elements to the slab, and name the molecule's atom first. The height is its mean above the face's outermost atom.

| Started | Ended | Energy (eV) | E_slab (eV) | Adsorption energy (eV) | Its bonds (Å) | Closest contacts (Å) | Height (Å) | Face's largest move (Å) | Counts |
| --- | --- | --- | --- | --- | --- | --- | --- | --- | --- |
| whole | whole | −274.5970 | −258.5596 | −0.735 | O–H 0.96, O–H 0.97 | O–Ti 2.23, H–Cl 2.26 | −1.26 | 0.49 | yes |
| whole | whole | −274.5705 | −258.5596 | −0.709 | O–H 0.96, O–H 0.98 | H–Cl 2.21, O–Ti 2.23 | −1.11 | 0.41 | yes |
| whole | whole | −274.3772 | −258.5596 | −0.516 | O–H 0.96, O–H 0.97 | O–Ti 2.26, H–Cl 2.52 | 0.68 | 1.32 | yes |
| whole | whole | −274.3713 | −258.5596 | −0.510 | O–H 0.96, O–H 0.97 | O–Ti 2.28, H–Cl 2.51 | 0.57 | 0.61 | yes |
| split | whole | −274.2638 | −258.5596 | −0.402 | O–H 0.97, O–H 0.97 | O–Al 2.16, H–Cl 2.60 | −2.62 | 0.74 | yes |
| split | whole | −274.2597 | −258.5596 | −0.398 | O–H 0.97, O–H 0.97 | O–Al 2.18, H–Cl 2.61 | −2.56 | 0.70 | yes |
| whole | whole | −274.1999 | −258.5596 | −0.338 | O–H 0.96, O–H 0.96 | H–Cl 2.66, O–Al 2.73 | −2.28 | 0.35 | yes |
| whole | whole | −274.1558 | −258.5596 | −0.294 | O–H 0.96, O–H 0.96 | H–Cl 2.84, O–Cl 3.12 | −2.02 | 0.17 | yes |
| split | whole | −274.1537 | −258.5596 | −0.292 | O–H 0.96, O–H 0.96 | H–Cl 2.60, O–Cl 3.14 | −2.26 | 0.21 | yes |
| whole | whole | −274.0750 | −258.5596 | −0.213 | O–H 0.96, O–H 0.96 | H–Cl 2.66, O–Cl 3.55 | −0.76 | 0.33 | yes |
| whole | whole | −274.0729 | −258.5596 | −0.211 | O–H 0.96, O–H 0.96 | H–Cl 2.82, O–Cl 3.23 | −1.00 | 0.47 | yes |
| split | whole | −274.0503 | −258.5596 | −0.189 | O–H 0.96, O–H 0.96 | H–Cl 2.71, O–Br 3.52 | −0.40 | 0.51 | yes |
| split | split | −274.0107 | −258.5596 | −0.149 | O–H 0.96 | H–Cl 1.29, O–Al 1.72 | −3.61 | 3.58 | yes |
| whole | whole | −273.9930 | −258.5596 | −0.131 | O–H 0.96, O–H 0.96 | H–Cl 2.68, O–Cl 3.36 | 0.83 | 0.65 | yes |
| split | split | −273.9750 | −258.5596 | −0.113 | O–H 0.96 | H–Cl 1.32, O–Al 1.71 | −2.71 | 2.74 | yes |
| whole | whole | −273.9604 | −258.5596 | −0.099 | O–H 0.96, O–H 0.96 | H–Br 2.91, O–Br 3.67 | 2.15 | 0.32 | yes |
| whole | whole | −273.9296 | −258.5596 | −0.068 | O–H 0.96, O–H 0.96 | H–Cl 3.07, O–Cl 3.57 | 2.85 | 0.24 | yes |
| whole | whole | −273.9186 | −258.5596 | −0.057 | O–H 0.96, O–H 0.96 | H–Br 2.75, O–Br 3.66 | 1.66 | 0.55 | yes |
| whole | whole | −273.9153 | −258.5596 | −0.054 | O–H 0.96, O–H 0.96 | H–Cl 2.91, O–Cl 3.52 | 2.29 | 0.35 | yes |
| whole | whole | −273.8938 | −258.5596 | −0.032 | O–H 0.96, O–H 0.96 | H–Br 2.81, O–Br 3.37 | 2.57 | 0.31 | yes |
| split | split | −273.8928 | −258.5596 | −0.031 | O–H 0.97 | H–Br 1.43, O–Ti 1.75 | −1.43 | 2.15 | yes |
| split | split | −273.8444 | −258.5596 | 0.017 | O–H 0.97 | H–Br 1.42, O–Ti 1.75 | −2.71 | 2.02 | yes, though still falling |
| split | whole | −272.8280 | −258.5596 | 1.034 | O–H 0.98, O–H 1.00 | H–Cl 2.26, O–Cl 2.93 | −1.41 | 1.64 | yes, though still falling |
| split | split | −270.3325 | −258.5596 | 3.529 | O–H 1.15 | H–Cl 2.15, O–Br 2.88 | 0.12 | 1.61 | yes, though still falling |
| split | split | −269.6988 | −258.5596 | 4.163 | O–H 0.98 | O–Cl 1.68, H–Ti 1.72 | −0.20 | 1.76 | yes |
| split | split | −269.5209 | −258.5596 | 4.341 | O–H 0.97 | H–Cl 1.33, O–Cl 2.56 | −1.63 | 2.81 | yes, though still falling |
| split | split | −269.3555 | −258.5596 | 4.506 | O–H 0.98 | H–Br 1.44, O–Cl 2.21 | 1.41 | 0.45 | yes, though still falling |
| split | split | −269.2545 | −258.5596 | 4.607 | O–H 0.97 | H–Cl 1.33, O–Cl 2.48 | −1.31 | 2.76 | yes, though still falling |

#### CO₂

| Started | Ended | Energy (eV) | E_slab (eV) | Adsorption energy (eV) | Its bonds (Å) | Closest contacts (Å) | Height (Å) | Face's largest move (Å) | Counts |
| --- | --- | --- | --- | --- | --- | --- | --- | --- | --- |
| whole | whole | −283.7289 | −258.5596 | −0.412 | C–O 1.16, C–O 1.16 | O–Cl 3.30, C–Cl 3.48 | −1.37 | 0.52 | yes |
| whole | whole | −283.7082 | −258.5596 | −0.392 | C–O 1.16, C–O 1.16 | C–Cl 3.36, O–Cl 3.41 | −0.80 | 0.14 | yes |
| whole | whole | −283.6970 | −258.5596 | −0.380 | C–O 1.16, C–O 1.16 | O–Cl 3.41, C–Cl 3.42 | −0.62 | 0.34 | yes |
| whole | whole | −283.6856 | −258.5596 | −0.369 | C–O 1.16, C–O 1.16 | C–Cl 3.33, O–Cl 3.43 | −0.59 | 0.25 | yes |
| whole | whole | −283.6775 | −258.5596 | −0.361 | C–O 1.16, C–O 1.16 | C–Cl 3.26, O–Cl 3.46 | −0.18 | 0.35 | yes |
| whole | whole | −283.5950 | −258.5596 | −0.278 | C–O 1.16, C–O 1.16 | O–Cl 3.46, C–Cl 3.58 | 1.74 | 0.35 | yes |
| whole | whole | −283.5900 | −258.5596 | −0.273 | C–O 1.16, C–O 1.16 | O–Cl 3.51, C–Br 3.64 | 2.21 | 0.42 | yes |
| whole | whole | −283.5786 | −258.5596 | −0.262 | C–O 1.16, C–O 1.16 | C–Br 3.47, O–Br 3.60 | 2.19 | 0.29 | yes |
| whole | whole | −283.5725 | −258.5596 | −0.256 | C–O 1.16, C–O 1.16 | O–Cl 3.52, C–Cl 3.56 | 1.99 | 0.17 | yes |
| whole | whole | −283.5667 | −258.5596 | −0.250 | C–O 1.16, C–O 1.16 | O–Cl 3.52, C–Cl 3.79 | 2.35 | 0.24 | yes |
| whole | whole | −283.5664 | −258.5596 | −0.250 | C–O 1.16, C–O 1.16 | C–Cl 3.35, O–Cl 3.48 | 2.58 | 0.19 | yes |
| whole | whole | −283.5537 | −258.5596 | −0.237 | C–O 1.16, C–O 1.16 | C–Br 3.46, O–Br 3.64 | 2.50 | 0.38 | yes |
| whole | whole | −283.5493 | −258.5596 | −0.233 | C–O 1.16, C–O 1.16 | C–Cl 3.42, O–Cl 3.54 | 3.12 | 0.24 | yes |
| whole | whole | −283.5390 | −258.5596 | −0.222 | C–O 1.16, C–O 1.16 | C–Cl 3.33, O–Cl 3.46 | 2.40 | 0.26 | yes |

#### CO

| Started | Ended | Energy (eV) | E_slab (eV) | Adsorption energy (eV) | Its bonds (Å) | Closest contacts (Å) | Height (Å) | Face's largest move (Å) | Counts |
| --- | --- | --- | --- | --- | --- | --- | --- | --- | --- |
| whole | whole | −274.7555 | −258.5596 | −0.156 | O–C 1.13 | O–Cl 3.39, C–Cl 3.51 | −0.56 | 0.35 | yes |
| whole | whole | −274.7520 | −258.5596 | −0.153 | O–C 1.13 | O–Cl 3.45, C–Cl 3.52 | −0.55 | 0.21 | yes |
| whole | whole | −274.7443 | −258.5596 | −0.145 | O–C 1.13 | C–Cl 3.47, O–Cl 3.61 | −0.34 | 0.09 | yes |
| whole | whole | −274.7426 | −258.5596 | −0.144 | O–C 1.13 | C–Cl 3.55, O–Cl 3.57 | −0.27 | 0.20 | yes |
| whole | whole | −274.7378 | −258.5596 | −0.139 | O–C 1.13 | C–Cl 3.49, O–Cl 3.62 | 0.11 | 0.14 | yes |
| whole | whole | −274.7292 | −258.5596 | −0.130 | O–C 1.13 | C–Cl 3.59, O–Cl 3.71 | 1.66 | 0.41 | yes |
| whole | whole | −274.7122 | −258.5596 | −0.113 | O–C 1.13 | O–Cl 3.33, C–Cl 3.74 | 2.02 | 0.27 | yes |
| whole | whole | −274.7105 | −258.5596 | −0.111 | O–C 1.13 | C–Br 3.57, O–Br 3.62 | 2.50 | 0.39 | yes |
| whole | whole | −274.7031 | −258.5596 | −0.104 | O–C 1.13 | O–Cl 3.63, C–Cl 3.69 | 2.37 | 0.45 | yes |
| whole | whole | −274.6954 | −258.5596 | −0.096 | O–C 1.13 | O–Cl 3.49, C–Cl 3.63 | 3.17 | 0.22 | yes |
| whole | whole | −274.6893 | −258.5596 | −0.090 | O–C 1.13 | O–Br 3.59, C–Br 3.69 | 1.76 | 0.56 | yes |
| whole | whole | −274.6867 | −258.5596 | −0.088 | O–C 1.13 | O–Br 3.59, C–Br 3.71 | 2.57 | 0.35 | yes |
| whole | whole | −274.6784 | −258.5596 | −0.079 | O–C 1.13 | O–Cl 3.46, C–Cl 3.58 | 2.67 | 0.19 | yes |
| whole | whole | −274.6631 | −258.5596 | −0.064 | O–C 1.13 | C–Cl 3.43, O–Cl 3.64 | 1.45 | 0.18 | yes |

#### NH₃

| Started | Ended | Energy (eV) | E_slab (eV) | Adsorption energy (eV) | Its bonds (Å) | Closest contacts (Å) | Height (Å) | Face's largest move (Å) | Counts |
| --- | --- | --- | --- | --- | --- | --- | --- | --- | --- |
| whole | whole | −280.4237 | −258.5596 | −1.087 | N–H 1.01, N–H 1.01, N–H 1.02 | N–Ti 2.24, H–Cl 2.45 | −0.87 | 0.73 | yes, though still falling |
| whole | whole | −280.4173 | −258.5596 | −1.081 | N–H 1.01, N–H 1.01, N–H 1.02 | N–Ti 2.24, H–Cl 2.46 | −0.98 | 0.63 | yes |
| whole | whole | −280.0387 | −258.5596 | −0.702 | N–H 1.01, N–H 1.02, N–H 1.02 | N–Al 2.13, H–Al 2.62 | −2.46 | 0.80 | yes |
| whole | whole | −279.5749 | −258.5596 | −0.239 | N–H 1.01, N–H 1.01, N–H 1.01 | H–Cl 3.00, N–Cl 3.37 | −1.08 | 0.32 | yes |
| whole | whole | −279.5462 | −258.5596 | −0.210 | N–H 1.01, N–H 1.01, N–H 1.01 | H–Cl 3.27, N–Cl 3.47 | 0.16 | 0.61 | yes |
| whole | whole | −279.4987 | −258.5596 | −0.162 | N–H 1.01, N–H 1.01, N–H 1.01 | H–Cl 3.16, N–Cl 3.85 | −0.16 | 0.29 | yes |
| whole | whole | −279.4625 | −258.5596 | −0.126 | N–H 1.01, N–H 1.01, N–H 1.01 | H–Cl 3.04, N–Cl 3.90 | 1.17 | 0.56 | yes |
| whole | whole | −279.4605 | −258.5596 | −0.124 | N–H 1.01, N–H 1.01, N–H 1.01 | H–Cl 3.13, N–Cl 3.49 | 1.61 | 0.56 | yes |
| whole | whole | −279.4401 | −258.5596 | −0.104 | N–H 1.01, N–H 1.01, N–H 1.01 | H–Cl 3.07, N–Cl 3.70 | 2.67 | 0.40 | yes |
| whole | whole | −279.4251 | −258.5596 | −0.089 | N–H 1.01, N–H 1.01, N–H 1.01 | H–Cl 3.09, N–Br 3.76 | 2.38 | 0.67 | yes |
| whole | whole | −279.4164 | −258.5596 | −0.080 | N–H 1.01, N–H 1.01, N–H 1.01 | H–Cl 3.31, N–Cl 3.86 | 2.37 | 0.58 | yes |
| whole | whole | −279.4153 | −258.5596 | −0.079 | N–H 1.01, N–H 1.01, N–H 1.01 | H–Br 3.23, N–Br 3.48 | 2.85 | 0.33 | yes |
| whole | whole | −279.4090 | −258.5596 | −0.073 | N–H 1.01, N–H 1.01, N–H 1.01 | H–Br 3.30, N–Br 3.55 | 1.71 | 0.70 | yes |
| whole | whole | −279.3926 | −258.5596 | −0.056 | N–H 1.01, N–H 1.01, N–H 1.01 | H–Cl 3.22, N–Cl 3.50 | 3.03 | 0.42 | yes |

For the most strongly bound try, NH₃, E = −280.4237 − (−258.5596) − (−20.7768) = −1.087 eV. The whole search took 5 minutes on a machine with 60 CPU cores.

### The check in DFT

These lowest tries are run as they are in r²SCAN+rVV10, with a dipole correction, a 600 eV cutoff and a 2×1×1 mesh. Forces remain, since DFT relaxes nothing here and the held atoms never moved. For the clean slab VASP printed:

```
       N       E                     dE             d eps       ncg     rms          rms(c)
DAV:   1    -0.549579346777E+03   -0.54958E+03   -0.11072E+01  1875   0.217E+01    0.922E+00
DAV:   2    -0.548660599157E+03    0.91875E+00   -0.37669E+00  1965   0.208E+01    0.735E+00
DAV:   3    -0.547911758255E+03    0.74884E+00   -0.71399E-01  1890   0.130E+01    0.352E+00
DAV:   4    -0.547934654386E+03   -0.22896E-01   -0.26334E-01  1980   0.328E+00    0.932E-01
DAV:   5    -0.547921324714E+03    0.13330E-01   -0.60897E-02  1920   0.198E+00    0.587E-01
DAV:   6    -0.547918105690E+03    0.32190E-02   -0.10117E-02  1995   0.761E-01    0.369E-01
DAV:   7    -0.547918740872E+03   -0.63518E-03   -0.40297E-03  1950   0.204E-01    0.134E-01
DAV:   8    -0.547919085798E+03   -0.34493E-03   -0.17449E-04  1170   0.131E-01    0.683E-02
DAV:   9    -0.547919237835E+03   -0.15204E-03   -0.86547E-05  1020   0.112E-01    0.374E-02
DAV:  10    -0.547919487166E+03   -0.24933E-03   -0.23474E-04  1110   0.743E-02    0.181E-02
DAV:  11    -0.547919566643E+03   -0.79477E-04   -0.49797E-05   840   0.486E-02    0.134E-02
DAV:  12    -0.547919887590E+03   -0.32095E-03   -0.66260E-05   930   0.402E-02    0.448E-03
DAV:  13    -0.547919993981E+03   -0.10639E-03   -0.27639E-05   810   0.427E-02    0.298E-03
DAV:  14    -0.547920063042E+03   -0.69061E-04   -0.22108E-05   765   0.337E-02    0.276E-03
DAV:  15    -0.547920201642E+03   -0.13860E-03   -0.24693E-05   810   0.366E-02    0.272E-03
DAV:  16    -0.547920284505E+03   -0.82862E-04   -0.23819E-05   855   0.339E-02    0.995E-04
DAV:  17    -0.547920302164E+03   -0.17660E-04   -0.17845E-05   720   0.334E-02
   1 F= -.54792030E+03 E0= -.54792030E+03  d E =-.522008E-21

  FREE ENERGIE OF THE ION-ELECTRON SYSTEM (eV)
  ---------------------------------------------------
  free  energy   TOTEN  =      -547.92030216 eV

  energy  without entropy=     -547.92030216  energy(sigma->0) =     -547.92030216

 dipolmoment           0.000000      0.000000     -0.384865 electrons x Angstroem
```

With NH₃:

```
       N       E                     dE             d eps       ncg     rms          rms(c)
DAV:   1    -0.570045115086E+03   -0.57005E+03   -0.10836E+01  1710   0.177E+01    0.788E+00
DAV:   2    -0.569613211191E+03    0.43190E+00   -0.20490E+00  1950   0.159E+01    0.608E+00
DAV:   3    -0.569201359462E+03    0.41185E+00   -0.43850E-01  1920   0.994E+00    0.342E+00
DAV:   4    -0.569201105355E+03    0.25411E-03   -0.19224E-01  2040   0.261E+00    0.675E-01
DAV:   5    -0.569197278845E+03    0.38265E-02   -0.36732E-02  1905   0.149E+00    0.529E-01
DAV:   6    -0.569194045516E+03    0.32333E-02   -0.57647E-03  1980   0.688E-01    0.324E-01
DAV:   7    -0.569194632954E+03   -0.58744E-03   -0.33164E-03  1755   0.145E-01    0.858E-02
DAV:   8    -0.569194650409E+03   -0.17455E-04   -0.15690E-04  1020   0.103E-01
   1 F= -.56919465E+03 E0= -.56919465E+03  d E =-.695859E-39

  FREE ENERGIE OF THE ION-ELECTRON SYSTEM (eV)
  ---------------------------------------------------
  free  energy   TOTEN  =      -569.19465041 eV

  energy  without entropy=     -569.19465041  energy(sigma->0) =     -569.19465041

 dipolmoment           0.000000      0.000000     -0.506735 electrons x Angstroem

 POSITION                                       TOTAL-FORCE (eV/Angst)
 -----------------------------------------------------------------------------------
      0.60794      2.66773     20.98611        -0.039466     -0.015114     -0.033758
      1.25127      3.07936     22.44460        -0.034077     -0.016220      0.070120
      1.58552      3.98748     21.12819        -0.005476      0.045123     -0.046256
      1.43810      3.03569     21.44920         0.041808      0.018765      0.018265
      4.31070      3.29383     16.81228         0.076102     -0.016368      0.029570
      4.11526      9.76053     16.95212        -0.002000      0.039686     -0.074249
      8.25096      4.16832     15.02411        -0.006208     -0.017504     -0.094091
      7.95150     10.65603     15.03412        -0.008573      0.044389     -0.138432
      1.82436     12.81849     15.16202         0.015577      0.007702     -0.067286
      2.11303      6.33506     15.29114        -0.006397      0.008334     -0.132377
      7.11875      8.66178     18.16744         0.051678     -0.078724     -0.034614
      7.34070      2.29534     18.23818        -0.110275     -0.016219     -0.123008
      8.54170     12.95960      7.89618         0.071302     -0.084540      0.080487
      2.25053     11.98022      9.53492        -0.070944     -0.016312      0.012041
      8.72634      9.83245      9.55712         0.014390      0.039344      0.027174
      9.03960      3.19573      9.65897         0.006759      0.006966      0.031948
      2.54636      5.38751      9.54896        -0.032789     -0.016738      0.010737
      8.64982     12.87768     11.43090         0.002015      0.004440      0.022594
      5.74756      4.26666     11.33905         0.005265      0.009821      0.029101
      2.91187      2.15450     11.42098        -0.017628      0.000553      0.022274
      5.55127     10.75438     11.40740         0.001642      0.012099      0.032500
      5.62032      7.65523     13.21477         0.005861      0.007974     -0.015717
      8.70855      9.64384     13.38930        -0.002803     -0.004758      0.057406
      9.04852      3.16668     13.39266        -0.003695      0.001969      0.055802
      2.46520     11.75164     13.49148         0.000664     -0.003212      0.026819
      2.81582      5.25606     13.64898        -0.001268      0.006549      0.045779
      6.16983      4.48242     15.06027        -0.028407      0.003428      0.059999
      2.64038      1.93170     15.12773        -0.004291      0.004164     -0.004906
      5.87090     10.97041     15.15411        -0.008796     -0.010097      0.028988
     -0.47710     12.71882     15.20799        -0.017904     -0.005227      0.029075
      2.41573      8.43708     15.23661        -0.002672      0.014810      0.027138
     -0.18500      6.23207     15.25670         0.007520      0.006667      0.031482
      5.89938      7.59966     16.79125        -0.030132      0.041872      0.032514
      8.73381      9.69320     16.89126        -0.038924     -0.022321      0.088595
      8.98577      3.17980     16.89332         0.021357     -0.027061      0.047139
      6.12487      1.13505     16.93921         0.053485      0.028190      0.032430
      2.43002     11.98534     17.02634         0.019342     -0.061222      0.083573
      2.65358      5.49997     17.17575         0.022412     -0.011412      0.074953
      6.26423      3.99960     18.89309        -0.009880     -0.038371      0.003890
      2.66909      2.32511     18.89580         0.032918     -0.025297      0.059420
      6.00141     10.25987     19.01188         0.001035     -0.008177      0.009526
      8.25736      7.43886     19.43053        -0.028737      0.047088     -0.000514
      8.45927      1.20308     19.64391         0.000888      0.032747     -0.009137
      4.79689      6.76166     20.42386        -0.032479      0.037271      0.012443
      4.92901      0.44592     20.42703        -0.056620      0.022685      0.002517
      2.01803      0.17403     22.04663         0.062980      0.079110     -0.054384
      1.68146      6.87735     22.08199         0.135540      0.093211     -0.086664
      3.93613      9.66332     22.33394        -0.045539     -0.125601     -0.056593
      0.07978     11.90959      9.61880        -0.003129      0.031026     -0.125591
      0.37706      5.27345      9.60671        -0.023956      0.056051     -0.150285
      5.08114      2.20050     11.38275         0.007172     -0.046559     -0.134866
      4.87548      8.69007     11.44616         0.032254     -0.025164     -0.141642
      3.20621      1.72516     21.00720         0.047994     -0.035992     -0.032855
      3.19625      8.07882     21.04904        -0.084697      0.023816      0.070942
      8.77434      6.28148      7.70503         0.070636     -0.051957      0.072392
      5.85818      1.10390      9.48556        -0.035566      0.054700      0.047709
      5.63554      7.62310      9.52538        -0.035737      0.033041      0.068037
      8.85267      6.41316     11.45965        -0.003964      0.017713      0.043867
      2.56358      8.67135     11.44225        -0.017210     -0.021983      0.013571
      5.91658      1.11414     13.25832         0.037596      0.012649      0.004516
      2.19132      9.04494     19.17291         0.039986     -0.039271      0.073882
      4.38472      3.26782     22.36804        -0.035936     -0.052532     -0.033989
 -----------------------------------------------------------------------------------
    total drift:                                0.025714     -0.020581      0.075409
```

For NH₃ alone:

```
  FREE ENERGIE OF THE ION-ELECTRON SYSTEM (eV)
  ---------------------------------------------------
  free  energy   TOTEN  =       -20.19720939 eV

  energy  without entropy=      -20.19720939  energy(sigma->0) =      -20.19720939
```

So E = −569.1947 − (−547.9203) − (−20.1972) = −1.077 eV, against PET-MAD's −1.087. The largest force on the molecule's atoms is 0.08 eV/Å.

With H₂O:

```
       N       E                     dE             d eps       ncg     rms          rms(c)
DAV:   1    -0.564438932538E+03   -0.56444E+03   -0.10738E+01  1695   0.168E+01    0.762E+00
DAV:   2    -0.564094350934E+03    0.34458E+00   -0.17927E+00  1950   0.149E+01    0.585E+00
DAV:   3    -0.563739180296E+03    0.35517E+00   -0.39503E-01  1935   0.935E+00    0.341E+00
DAV:   4    -0.563733990218E+03    0.51901E-02   -0.17780E-01  2025   0.256E+00    0.629E-01
DAV:   5    -0.563731373735E+03    0.26165E-02   -0.33541E-02  1920   0.136E+00    0.510E-01
DAV:   6    -0.563728379622E+03    0.29941E-02   -0.51878E-03  1965   0.647E-01    0.316E-01
DAV:   7    -0.563728856421E+03   -0.47680E-03   -0.28947E-03  1785   0.143E-01    0.871E-02
DAV:   8    -0.563728838847E+03    0.17574E-04   -0.14387E-04  1065   0.106E-01
   1 F= -.56372884E+03 E0= -.56372884E+03  d E =-.243142E-46

  FREE ENERGIE OF THE ION-ELECTRON SYSTEM (eV)
  ---------------------------------------------------
  free  energy   TOTEN  =      -563.72883885 eV

  energy  without entropy=     -563.72883885  energy(sigma->0) =     -563.72883885

 dipolmoment           0.000000      0.000000     -0.289557 electrons x Angstroem

 POSITION                                       TOTAL-FORCE (eV/Angst)
 -----------------------------------------------------------------------------------
      0.51093      2.52257     20.87464        -0.034743     -0.039031      0.003018
      1.32826      3.81904     21.14708         0.002834      0.052294      0.030098
      1.26538      2.88380     21.37641         0.068153     -0.035330     -0.027553
      4.31070      3.29383     16.81228         0.085119      0.000189      0.019642
      4.11526      9.76053     16.95212         0.001816      0.034567     -0.068508
      8.25096      4.16832     15.02411        -0.006733      0.001227     -0.114778
      7.95150     10.65603     15.03412        -0.007514      0.028367     -0.122004
      1.82436     12.81849     15.16202         0.017229      0.000967     -0.065051
      2.11303      6.33506     15.29114        -0.000088      0.019479     -0.125730
      7.11875      8.66178     18.16744         0.019577     -0.020246     -0.013210
      7.34070      2.29534     18.23818        -0.118405     -0.012794     -0.142949
      8.54170     12.95960      7.89618         0.072077     -0.085572      0.083299
      2.25053     11.98022      9.53492        -0.072827     -0.016421      0.012955
      8.72634      9.83245      9.55712         0.015279      0.041451      0.027886
      9.03960      3.19573      9.65897         0.006912      0.006981      0.032952
      2.54636      5.38751      9.54896        -0.033986     -0.016530      0.011910
      8.64982     12.87768     11.43090         0.002843      0.003824      0.021562
      5.74756      4.26666     11.33905         0.005027      0.008252      0.030095
      2.91187      2.15450     11.42098        -0.015965      0.000391      0.023172
      5.55127     10.75438     11.40740         0.001679      0.012008      0.032540
      5.62032      7.65523     13.21477         0.005285      0.008368     -0.016682
      8.70855      9.64384     13.38930        -0.002788     -0.003059      0.054393
      9.04852      3.16668     13.39266        -0.005124      0.001709      0.063262
      2.46520     11.75164     13.49148         0.000043     -0.000936      0.028035
      2.81582      5.25606     13.64898        -0.001139      0.003784      0.044581
      6.16983      4.48242     15.06027        -0.027524     -0.001648      0.070417
      2.64038      1.93170     15.12773        -0.004243      0.006642     -0.012879
      5.87090     10.97041     15.15411        -0.008489     -0.005764      0.023737
     -0.47710     12.71882     15.20799        -0.015876      0.000788      0.029386
      2.41573      8.43708     15.23661        -0.004189      0.007241      0.021400
     -0.18500      6.23207     15.25670         0.002082     -0.001820      0.032968
      5.89938      7.59966     16.79125        -0.023746      0.037672      0.030972
      8.73381      9.69320     16.89126        -0.033114     -0.017223      0.064205
      8.98577      3.17980     16.89332         0.009424     -0.035950      0.069460
      6.12487      1.13505     16.93921         0.068598      0.032526      0.065981
      2.43002     11.98534     17.02634         0.017925     -0.057890      0.070472
      2.65358      5.49997     17.17575         0.021867     -0.016149      0.075882
      6.27029      3.98879     18.91904        -0.001877     -0.027031     -0.010159
      2.66514      2.28141     18.83837         0.037831     -0.029893      0.057027
      6.00787     10.27432     18.99998         0.004305     -0.023768      0.003686
      8.25690      7.45341     19.44070        -0.012668      0.024658     -0.006039
      8.47176      1.18537     19.63185         0.000664      0.049914     -0.016314
      4.82836      6.81905     20.40017        -0.053876      0.046426      0.028973
      4.99583      0.61828     20.53295        -0.114522      0.019742     -0.011715
      1.99901      0.09677     21.89021         0.056007      0.067689     -0.070337
      1.67289      6.76436     21.97064         0.118484      0.098222     -0.073745
      3.82062      9.61965     22.39617        -0.056086     -0.172414     -0.112198
      0.07978     11.90959      9.61880        -0.003496      0.030168     -0.125849
      0.37706      5.27345      9.60671        -0.025384      0.063302     -0.150655
      5.08114      2.20050     11.38275         0.010811     -0.051274     -0.138880
      4.87548      8.69007     11.44616         0.028015     -0.029083     -0.148876
      3.14113      1.73967     20.97233         0.039691      0.016205      0.059190
      3.16713      8.05822     21.03277        -0.048838      0.048601      0.064289
      8.77434      6.28148      7.70503         0.070781     -0.052335      0.074201
      5.85818      1.10390      9.48556        -0.035778      0.055269      0.049372
      5.63554      7.62310      9.52538        -0.035662      0.032470      0.067803
      8.85267      6.41316     11.45965        -0.003715      0.016969      0.043911
      2.56358      8.67135     11.44225        -0.016505     -0.021769      0.013838
      5.91658      1.11414     13.25832         0.038050      0.012196      0.006608
      2.19142      9.06815     19.15733         0.046770     -0.052967      0.110345
      4.09686      3.42291     22.32646        -0.050278     -0.063660     -0.079411
 -----------------------------------------------------------------------------------
    total drift:                                0.022654     -0.021985      0.044025
```

For H₂O alone:

```
  FREE ENERGIE OF THE ION-ELECTRON SYSTEM (eV)
  ---------------------------------------------------
  free  energy   TOTEN  =       -15.06444121 eV

  energy  without entropy=      -15.06444121  energy(sigma->0) =      -15.06444121
```

So E = −563.7288 − (−547.9203) − (−15.0644) = −0.744 eV, against PET-MAD's −0.735. The largest force on the molecule's atoms is 0.08 eV/Å.

With CO₂:

```
       N       E                     dE             d eps       ncg     rms          rms(c)
DAV:   1    -0.573949945834E+03   -0.57395E+03   -0.11033E+01  1665   0.161E+01    0.732E+00
DAV:   2    -0.573690603917E+03    0.25934E+00   -0.14925E+00  1920   0.134E+01    0.544E+00
DAV:   3    -0.573426924692E+03    0.26368E+00   -0.38407E-01  1905   0.867E+00    0.339E+00
DAV:   4    -0.573409867040E+03    0.17058E-01   -0.16456E-01  1995   0.254E+00    0.576E-01
DAV:   5    -0.573410049527E+03   -0.18249E-03   -0.31297E-02  1935   0.120E+00    0.515E-01
DAV:   6    -0.573407014889E+03    0.30346E-02   -0.48094E-03  1905   0.644E-01    0.316E-01
DAV:   7    -0.573407392345E+03   -0.37746E-03   -0.26381E-03  1815   0.148E-01    0.923E-02
DAV:   8    -0.573407355444E+03    0.36901E-04   -0.15810E-04  1095   0.991E-02
   1 F= -.57340736E+03 E0= -.57340736E+03  d E =-.357161E-43

  FREE ENERGIE OF THE ION-ELECTRON SYSTEM (eV)
  ---------------------------------------------------
  free  energy   TOTEN  =      -573.40735544 eV

  energy  without entropy=     -573.40735544  energy(sigma->0) =     -573.40735544

 dipolmoment           0.000000      0.000000     -0.348321 electrons x Angstroem

 POSITION                                       TOTAL-FORCE (eV/Angst)
 -----------------------------------------------------------------------------------
      0.04979      4.32309     20.95841         0.038642     -0.031585      0.002588
      0.37442      4.46223     19.85369         0.104022      0.066142     -0.289363
      9.02356      4.17859     22.06340        -0.148425     -0.013779      0.286396
      4.31070      3.29383     16.81228         0.082777      0.033023     -0.023690
      4.11526      9.76053     16.95212        -0.014862      0.009236     -0.073185
      8.25096      4.16832     15.02411         0.028182     -0.035709     -0.053380
      7.95150     10.65603     15.03412        -0.010230      0.022302     -0.124645
      1.82436     12.81849     15.16202        -0.014274      0.011501     -0.130545
      2.11303      6.33506     15.29114         0.001390     -0.020235     -0.088565
      7.11875      8.66178     18.16744        -0.009718      0.042775     -0.032595
      7.34070      2.29534     18.23818         0.038733      0.046243     -0.115200
      8.54170     12.95960      7.89618         0.073858     -0.086792      0.084698
      2.25053     11.98022      9.53492        -0.073115     -0.016192      0.012925
      8.72634      9.83245      9.55712         0.016349      0.043400      0.028135
      9.03960      3.19573      9.65897         0.007350      0.007270      0.032247
      2.54636      5.38751      9.54896        -0.034751     -0.016160      0.011676
      8.64982     12.87768     11.43090         0.004137      0.003105      0.021101
      5.74756      4.26666     11.33905         0.004584      0.005104      0.029697
      2.91187      2.15450     11.42098        -0.016598     -0.000875      0.023715
      5.55127     10.75438     11.40740         0.002207      0.012549      0.032856
      5.62032      7.65523     13.21477         0.004926      0.010299     -0.018963
      8.70855      9.64384     13.38930        -0.002489     -0.000347      0.055778
      9.04852      3.16668     13.39266        -0.001697     -0.000593      0.041391
      2.46520     11.75164     13.49148         0.000652      0.002904      0.046815
      2.81582      5.25606     13.64898         0.001041      0.003270      0.031631
      6.16983      4.48242     15.06027        -0.040186      0.001624      0.067863
      2.64038      1.93170     15.12773         0.001239      0.003030     -0.006900
      5.87090     10.97041     15.15411        -0.008341     -0.005170      0.017967
     -0.47710     12.71882     15.20799         0.001536      0.002956      0.035727
      2.41573      8.43708     15.23661         0.001810      0.025343      0.032228
     -0.18500      6.23207     15.25670         0.005109      0.009550      0.025495
      5.89938      7.59966     16.79125        -0.001483      0.025907      0.063950
      8.73381      9.69320     16.89126        -0.011834     -0.032973      0.069597
      8.98577      3.17980     16.89332        -0.082449      0.014163      0.003264
      6.12487      1.13505     16.93921        -0.005808     -0.022418     -0.002740
      2.43002     11.98534     17.02634         0.034680     -0.108116      0.071912
      2.65358      5.49997     17.17575         0.026173     -0.033421      0.074300
      6.18780      3.94891     18.91483         0.001056     -0.006037      0.022700
      2.61566      2.07572     18.77149         0.003348     -0.026344      0.078488
      6.00730     10.29300     18.97075        -0.006085     -0.028794      0.014656
      8.24398      7.49595     19.48299        -0.001818      0.007961      0.005628
      8.47204      1.22137     19.63179         0.008860      0.022697      0.009467
      4.74330      6.80777     20.44379        -0.054734      0.053511      0.032631
      5.21773      0.45453     20.58878        -0.069865      0.015167      0.012410
      1.36997     12.87666     21.53398         0.079508      0.106533     -0.066339
      1.71896      7.14188     22.24423         0.092206      0.067070     -0.066892
      4.11825      9.79361     22.32478        -0.071451     -0.125709     -0.067271
      0.07978     11.90959      9.61880        -0.006467      0.030021     -0.133511
      0.37706      5.27345      9.60671        -0.026795      0.060035     -0.148962
      5.08114      2.20050     11.38275         0.013262     -0.045830     -0.138790
      4.87548      8.69007     11.44616         0.031339     -0.030467     -0.145239
      3.26452      1.37927     20.74747        -0.030697      0.048166      0.079179
      3.23506      8.21800     21.11253        -0.017822      0.023123      0.011872
      8.77434      6.28148      7.70503         0.071158     -0.052223      0.073878
      5.85818      1.10390      9.48556        -0.035984      0.055319      0.049825
      5.63554      7.62310      9.52538        -0.036060      0.033631      0.069649
      8.85267      6.41316     11.45965        -0.002273      0.015943      0.040807
      2.56358      8.67135     11.44225        -0.013673     -0.021629      0.013651
      5.91658      1.11414     13.25832         0.037591      0.011965      0.006196
      2.19885      9.17906     19.24234         0.034443     -0.045922      0.085531
      3.34146      3.24598     22.13967        -0.002186     -0.145520     -0.083743
 -----------------------------------------------------------------------------------
    total drift:                               -0.010778     -0.019280      0.038315
```

For CO₂ alone:

```
  FREE ENERGIE OF THE ION-ELECTRON SYSTEM (eV)
  ---------------------------------------------------
  free  energy   TOTEN  =       -25.19075556 eV

  energy  without entropy=      -25.19075556  energy(sigma->0) =      -25.19075556
```

So E = −573.4074 − (−547.9203) − (−25.1908) = −0.296 eV, against PET-MAD's −0.412. The largest force on the molecule's atoms is 0.32 eV/Å.

With H₂O, split:

```
       N       E                     dE             d eps       ncg     rms          rms(c)
DAV:   1    -0.563611756411E+03   -0.56361E+03   -0.10595E+01  1696   0.151E+01    0.706E+00
DAV:   2    -0.563405249789E+03    0.20651E+00   -0.14108E+00  1960   0.130E+01    0.530E+00
DAV:   3    -0.563176588972E+03    0.22866E+00   -0.31337E-01  1880   0.835E+00    0.339E+00
DAV:   4    -0.563162140622E+03    0.14448E-01   -0.16763E-01  2008   0.265E+00    0.572E-01
DAV:   5    -0.563160979127E+03    0.11615E-02   -0.32971E-02  1952   0.124E+00    0.503E-01
DAV:   6    -0.563158627225E+03    0.23519E-02   -0.57348E-03  1960   0.655E-01    0.333E-01
DAV:   7    -0.563158943153E+03   -0.31593E-03   -0.21543E-03  1952   0.178E-01    0.136E-01
DAV:   8    -0.563158912576E+03    0.30577E-04   -0.10074E-04   960   0.129E-01
   1 F= -.56315891E+03 E0= -.56315891E+03  d E =-.690114E-11

  FREE ENERGIE OF THE ION-ELECTRON SYSTEM (eV)
  ---------------------------------------------------
  free  energy   TOTEN  =      -563.15891258 eV

  energy  without entropy=     -563.15891258  energy(sigma->0) =     -563.15891258

 dipolmoment           0.000000      0.000000     -0.379655 electrons x Angstroem

 POSITION                                       TOTAL-FORCE (eV/Angst)
 -----------------------------------------------------------------------------------
      6.09303     10.54043     19.31555         0.005856      0.024661     -0.014597
      5.04738      0.04480     18.89432         0.016411     -0.018866      0.003897
      5.98597      9.87380     18.63373         0.028855     -0.055071     -0.003336
      4.31070      3.29383     16.81228         0.045435      0.100754     -0.033332
      4.11526      9.76053     16.95212         0.269989     -0.041598      0.215884
      8.25096      4.16832     15.02411         0.003111      0.061099     -0.128190
      7.95150     10.65603     15.03412        -0.035480     -0.081383     -0.028543
      1.82436     12.81849     15.16202        -0.044118     -0.015781     -0.183455
      2.11303      6.33506     15.29114         0.004589      0.044755     -0.119533
      7.11875      8.66178     18.16744        -0.493624      0.281347      0.060653
      7.34070      2.29534     18.23818         0.229179      0.137318     -0.028986
      8.54170     12.95960      7.89618         0.072356     -0.085742      0.084871
      2.25053     11.98022      9.53492        -0.073584     -0.015772      0.013694
      8.72634      9.83245      9.55712         0.017582      0.048600      0.027537
      9.03960      3.19573      9.65897         0.005262      0.000587      0.033858
      2.54636      5.38751      9.54896        -0.033146     -0.016959      0.012440
      8.64982     12.87768     11.43090         0.002855      0.005635      0.023059
      5.74756      4.26666     11.33905         0.001238     -0.002774      0.030186
      2.91187      2.15450     11.42098        -0.015885     -0.000790      0.024774
      5.55127     10.75438     11.40740         0.003228      0.020866      0.030177
      5.62032      7.65523     13.21477        -0.003517      0.018355     -0.039432
      8.70855      9.64384     13.38930         0.002089      0.007223      0.033811
      9.04852      3.16668     13.39266        -0.004603     -0.006960      0.064016
      2.46520     11.75164     13.49148        -0.003468      0.018240      0.060908
      2.81582      5.25606     13.64898         0.000290     -0.007135      0.035633
      6.16983      4.48242     15.06027        -0.023019     -0.037697      0.074292
      2.64038      1.93170     15.12773         0.016899      0.012361      0.030699
      5.87090     10.97041     15.15411         0.000949      0.036403     -0.009833
     -0.47710     12.71882     15.20799         0.026799      0.039690      0.032227
      2.41573      8.43708     15.23661        -0.010282     -0.009715      0.033918
     -0.18500      6.23207     15.25670        -0.000315     -0.020081      0.031993
      5.89938      7.59966     16.79125         0.102084     -0.307164     -0.175198
      8.73381      9.69320     16.89126         0.063716      0.062751      0.001654
      8.98577      3.17980     16.89332        -0.033876     -0.053150      0.097870
      6.12487      1.13505     16.93921        -0.152278     -0.115287     -0.112811
      2.43002     11.98534     17.02634         0.027363     -0.040251      0.070093
      2.65358      5.49997     17.17575         0.016447     -0.056654      0.086975
      6.22356      3.96462     18.89530         0.005273     -0.029531     -0.007837
      2.76395      2.07136     18.89030        -0.009981      0.019724      0.081698
      4.55313     12.54956     20.08805        -0.024521      0.012310      0.020755
      8.30535      7.58793     19.52247        -0.043114      0.017985     -0.022749
      8.43350      1.14590     19.60034         0.003428      0.034282     -0.028508
      4.67991      6.71664     20.17102        -0.025434      0.072336      0.052716
      4.08745      3.63402     21.84142        -0.108539     -0.041264     -0.074717
      1.54683      1.27522     22.21866         0.056720      0.088550     -0.109222
      2.17176      7.45470     22.56088         0.109921      0.073675     -0.122926
      4.86195      9.70996     22.11716        -0.063068     -0.105149     -0.073653
      0.07978     11.90959      9.61880        -0.007184      0.020924     -0.131655
      0.37706      5.27345      9.60671        -0.026403      0.067411     -0.148321
      5.08114      2.20050     11.38275         0.007164     -0.031546     -0.158042
      4.87548      8.69007     11.44616         0.040860     -0.042163     -0.117934
      2.29763      2.83920     20.90814        -0.060461     -0.005092      0.065568
      3.53950      8.30676     21.09742        -0.043407      0.017136      0.051021
      8.77434      6.28148      7.70503         0.070374     -0.051851      0.074092
      5.85818      1.10390      9.48556        -0.038127      0.057963      0.056075
      5.63554      7.62310      9.52538        -0.034267      0.028758      0.062121
      8.85267      6.41316     11.45965        -0.002047      0.013436      0.039114
      2.56358      8.67135     11.44225        -0.019972     -0.021895      0.012664
      5.91658      1.11414     13.25832         0.043421      0.002290      0.018930
      2.28202      9.37604     19.43625         0.044317     -0.043715      0.088595
      0.74772      4.54900     20.64716         0.089664     -0.086387      0.034342
 -----------------------------------------------------------------------------------
    total drift:                                0.027607     -0.012186      0.032070
```

So E = −563.1589 − (−547.9203) − (−15.0644) = −0.174 eV, against PET-MAD's −0.149. The largest force on the molecule's atoms is 0.06 eV/Å.

### Result

| Molecule | PET-MAD (eV) | DFT at that geometry, where checked (eV) | Closest contacts (Å) |
| --- | --- | --- | --- |
| NH₃ | −1.09 or lower | −1.08 | N–Ti 2.24, H–Cl 2.45 |
| H₂O | −0.74 | −0.74 | O–Ti 2.23, H–Cl 2.26 |
| CO₂ | −0.41 | −0.30 | O–Cl 3.30, C–Cl 3.48 |
| CO | −0.16 |  | O–Cl 3.39, C–Cl 3.51 |
| H₂O, split | −0.15 | −0.17 | H–Cl 1.29, O–Al 1.72 |

DFT differs from PET-MAD by +0.01, −0.01, +0.12 and −0.02 eV. The largest in size, 0.12 eV, is taken as PET-MAD's error bar for the molecules that were checked.

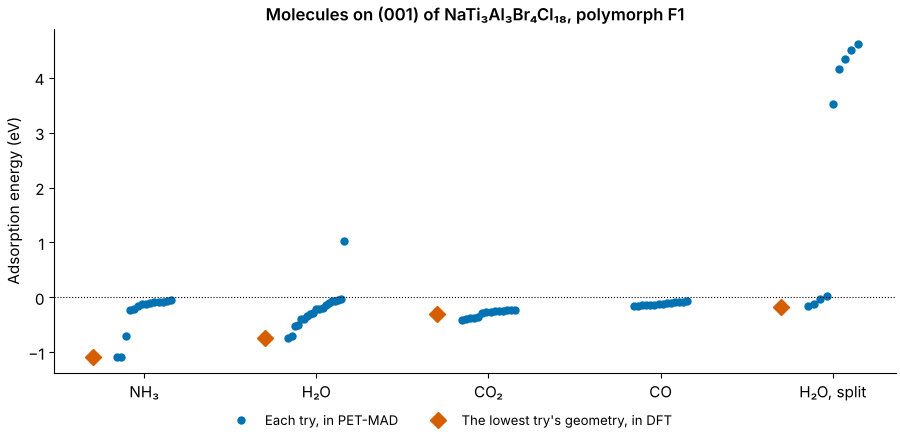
The adsorption energy at the end of each try that counts. Below zero the molecule is bound.

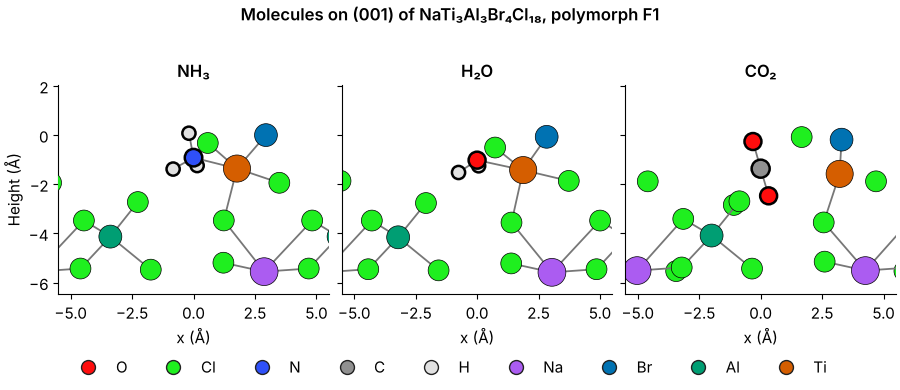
The geometries of the most strongly bound molecules in PET-MAD, seen along y, with a slice of the slab 7.2 Å deep. The molecule's atoms have heavy outlines and are drawn in front, and heights are from the face's outermost atom, which can lie outside the slice.

### Limits

These are static energies at 0 K for one molecule in each cell, with no zero-point energy or entropy. No barrier to splitting was calculated, and a search from random starts can miss the lowest site. Molecules with a spin, such as O₂, were left out, as PET-MAD has none. CO₂ was only started straight, and its lowest try stayed nearly so. Bent and bonded to the face, it might bind far more strongly. The lowest try of NH₃ hadn't finished relaxing, so its energy is an upper bound in PET-MAD. Under H₂O, split, an atom of the face moves 3.6 Å.

